# Simulated properties of Ti2Si3Se9O, polymorph S4

The nominal charges in Ti2Si3Se9O are Ti +4, Si +4, Se -2 and O -2. A structure search gave the polymorphs and their orderings their names. “The learned potential” is the interatomic potential of that search. Our DFT code, like VASP, is a plane-wave DFT code. These logs supplement a report on the compound, whose other calculations supply the inputs that aren't derived here.

S4, an ordered state, as relaxed in r²SCAN+rVV10 with no U, in fractional coordinates:
Cm; a 28.245, b 3.567, c 23.822, α 90.0, β 115.7, γ 90.0
Ti 2a 0.869 0.500 0.186
Ti 2a 0.907 0.000 0.086
Ti 2a 0.125 0.500 0.336
Ti 2a 0.090 0.000 0.438
Ti 2a 0.291 0.000 0.659
Ti 2a 0.254 0.500 0.758
Si 2a 0.710 0.500 0.110
Si 2a 0.665 0.500 0.237
Si 2a 0.876 0.000 0.435
Si 2a 0.994 0.000 0.520
Si 2a 0.836 0.000 0.563
Si 2a 0.042 0.500 0.786
Si 2a 0.166 0.500 0.846
Si 2a 0.447 0.000 0.990
Si 2a 0.019 0.500 0.901
Se 2a 0.826 0.000 0.094
Se 2a 0.045 0.500 0.344
Se 2a 0.088 0.000 0.245
Se 2a 0.694 0.000 0.042
Se 2a 0.909 0.000 0.261
Se 2a 0.954 0.500 0.162
Se 2a 0.995 0.000 0.052
Se 2a 0.715 0.000 0.296
Se 2a 0.784 0.500 0.197
Se 2a 0.639 0.500 0.134
Se 2a 0.998 0.000 0.427
Se 2a 0.210 0.000 0.664
Se 2a 0.258 0.500 0.569
Se 2a 0.866 0.500 0.371
Se 2a 0.031 0.500 0.585
Se 2a 0.125 0.500 0.514
Se 2a 0.173 0.000 0.412
Se 2a 0.887 0.500 0.619
Se 2a 0.806 0.000 0.459
Se 2a 0.162 0.500 0.750
Se 2a 0.369 0.000 0.994
Se 2a 0.434 0.000 0.890
Se 2a 0.018 0.000 0.719
Se 2a 0.207 0.000 0.910
Se 2a 0.292 0.000 0.832
Se 2a 0.340 0.500 0.734
Se 2a 0.070 0.000 0.954
O 2a 0.930 0.000 0.500
O 2a 0.104 0.500 0.834
O 2a 0.009 0.500 0.828
Ti has 5 or 6 Se at 2.34–2.72 Å; Si has 4 Se/O at 1.62–2.33 Å.
By those neighbours, the Ti polyhedra share edges with one another and form chains; the Si polyhedra share corners with one another and form chains. All the bonds between cations and anions together form sheets.

A calculation below may use another cell or other axes, or relax the structure again.

## Charges and bonding of Ti2Si3Se9O in polymorph S4

It is one ordered structure, in space group Cm.

Bader's analysis divides space at the surfaces across which the electron density has no gradient, so that each nucleus has a basin. The basins were found in the density of all electrons, rebuilt from the projector-augmented waves, with the weights of Yu and Trinkle in critic2. The smooth valence density was then added up in them, since a grid can't resolve the cusps at the nuclei.

The cell has 45 atoms, and these vectors in Å, which fix the axes x, y and z and all fractional coordinates: a₁ = (0.0000, -3.5673, 0.0000); a₂ = (-14.1227, 1.7836, 0.0108); a₃ = (-3.7961, 1.7836, -21.4563). The density is that of r²SCAN+rVV10 in VASP at 600 eV, on a 7×2×1 mesh of k-points, and is tabulated on a grid of 54×216×320 points.

```
       N       E                     dE             d eps       ncg     rms          rms(c)
DAV:   1    -0.613305823736E+03   -0.61331E+03   -0.99904E+00  5288   0.188E+01    0.768E+00
DAV:   2    -0.613355093308E+03   -0.49270E-01   -0.39096E+00  5536   0.225E+01    0.868E+00
DAV:   3    -0.612170892030E+03    0.11842E+01   -0.10659E+00  4976   0.171E+01    0.324E+00
DAV:   4    -0.612262107682E+03   -0.91216E-01   -0.52850E-01  5544   0.491E+00    0.148E+00
DAV:   5    -0.612227027267E+03    0.35080E-01   -0.16093E-01  5288   0.392E+00    0.768E-01
DAV:   6    -0.612211482394E+03    0.15545E-01   -0.38839E-02  5576   0.161E+00    0.277E-01
DAV:   7    -0.612212789918E+03   -0.13075E-02   -0.29482E-02  5520   0.732E-01    0.150E-01
DAV:   8    -0.612212584583E+03    0.20533E-03   -0.31297E-03  5544   0.422E-01    0.982E-02
DAV:   9    -0.612212528018E+03    0.56565E-04   -0.99760E-04  5520   0.190E-01    0.518E-02
DAV:  10    -0.612212544193E+03   -0.16174E-04   -0.27129E-04  4992   0.798E-02    0.237E-02
DAV:  11    -0.612212546834E+03   -0.26415E-05   -0.18334E-05  2792   0.523E-02
   1 F= -.61221255E+03 E0= -.61221255E+03  d E =-.116585E-11
```

This is critic2's table, with the atoms in order of atomic number. Volumes are in bohr³, each of 0.14818 Å³. The last column has the valence electrons in each basin, and the columns cp, ncp and mult, which label the sites, aren't used. Nor are Pop and Lap, the sums of the whole density and its Laplacian, which the cusps spoil.

```
* Integrated atomic properties
# Integrable properties 1 to 4
# Id   cp   ncp   Name  Z   mult     Volume            Pop             Lap          electrons
  1    1    1      O    8   --   1.20192523E+02  9.67300657E+00 -7.91465883E-02  7.64161253E+00
  2    2    2      O    8   --   1.16384514E+02  9.64702842E+00 -6.60232188E-02  7.64724635E+00
  3    3    3      O    8   --   1.28947120E+02  9.66096092E+00  2.65607592E-01  7.63158977E+00
  4    4    4      Si   14  --   6.22041077E+01  1.18852069E+01  2.23951928E-01  1.95780079E+00
  5    5    5      Si   14  --   5.96304550E+01  1.20279971E+01 -3.66291756E-01  1.92732316E+00
  6    6    6      Si   14  --   4.72556850E+01  1.14413126E+01  1.35244281E-01  1.55437134E+00
  7    7    7      Si   14  --   5.06476672E+01  1.14759288E+01 -9.77375390E-02  1.60761174E+00
  8    8    8      Si   14  --   6.02833476E+01  1.20407610E+01 -4.64525136E-01  1.93562802E+00
  9    9    9      Si   14  --   3.71305351E+01  1.09142678E+01  1.10238753E-01  1.23590062E+00
  10   10   10     Si   14  --   5.00530398E+01  1.15510297E+01  1.35726697E-01  1.59333384E+00
  11   11   11     Si   14  --   6.02378982E+01  1.18052523E+01 -1.78318478E+00  1.93704399E+00
  12   12   12     Si   14  --   5.00745106E+01  1.17486909E+01  1.52643007E-01  1.59277414E+00
  13   13   13     Ti   22  --   6.76834983E+01  1.95934133E+01  3.54697837E-03  1.03350662E+01
  14   14   14     Ti   22  --   6.72087207E+01  2.04628731E+01 -1.58067073E-01  1.03415293E+01
  15   15   15     Ti   22  --   6.83934261E+01  2.01270268E+01 -1.42702599E-01  1.03452167E+01
  16   16   16     Ti   22  --   6.80205923E+01  2.03777735E+01  4.91679080E-01  1.03397142E+01
  17   17   17     Ti   22  --   6.86788748E+01  1.97053072E+01 -4.70878287E-02  1.03461583E+01
  18   18   18     Ti   22  --   6.80276333E+01  1.96349861E+01 -1.70251675E-01  1.03378624E+01
  19   19   19     Se   34  --   2.05895856E+02  3.41926777E+01  7.57075848E-01  6.83926487E+00
  20   20   20     Se   34  --   1.99259678E+02  3.44103558E+01 -1.05585658E-01  6.79968481E+00
  21   21   21     Se   34  --   2.16830663E+02  3.35611639E+01  3.97776625E-01  7.02167136E+00
  22   22   22     Se   34  --   2.22538862E+02  3.33806094E+01 -5.95517468E-01  6.98052540E+00
  23   23   23     Se   34  --   2.16861457E+02  3.32593763E+01  1.69845562E-01  6.73003732E+00
  24   24   24     Se   34  --   2.08870397E+02  3.34969748E+01 -1.19865628E+00  6.87408525E+00
  25   25   25     Se   34  --   2.25901677E+02  3.35321921E+01  3.79073790E-02  7.02544939E+00
  26   26   26     Se   34  --   2.26883217E+02  3.37479068E+01 -9.41846942E-02  7.02569021E+00
  27   27   27     Se   34  --   2.20214821E+02  3.41214691E+01  2.06364749E-01  6.93704723E+00
  28   28   28     Se   34  --   2.30496129E+02  3.39709602E+01 -5.08080875E-01  7.05153343E+00
  29   29   29     Se   34  --   2.02609291E+02  3.44637847E+01  3.90566839E-02  6.91666066E+00
  30   30   30     Se   34  --   2.06757493E+02  3.32462718E+01  1.40387236E-01  6.80123128E+00
  31   31   31     Se   34  --   1.97735947E+02  3.70389536E+01 -1.80214179E-01  6.99630259E+00
  32   32   32     Se   34  --   2.33942456E+02  3.40188011E+01 -4.19261269E-01  7.05114455E+00
  33   33   33     Se   34  --   2.58716210E+02  3.42415657E+01  4.15515940E-01  7.04911474E+00
  34   34   34     Se   34  --   2.18272655E+02  3.34027014E+01 -4.86762296E-01  6.75043029E+00
  35   35   35     Se   34  --   2.06744861E+02  3.36090166E+01 -3.14014374E-01  6.89999374E+00
  36   36   36     Se   34  --   2.45141583E+02  3.40579638E+01 -1.11652839E-01  7.01775622E+00
  37   37   37     Se   34  --   2.18502009E+02  3.40256041E+01  4.38463404E-01  7.08082616E+00
  38   38   38     Se   34  --   2.27751754E+02  3.58243701E+01 -3.08249662E-01  6.92579507E+00
  39   39   39     Se   34  --   2.19370853E+02  4.95836033E+01  3.75265847E+00  6.99455443E+00
  40   40   40     Se   34  --   2.30141996E+02  3.34645430E+01 -3.06277265E-01  7.02256564E+00
  41   41   41     Se   34  --   2.57512959E+02  3.40849030E+01 -2.11724928E-01  7.12499170E+00
  42   42   42     Se   34  --   2.53902291E+02  3.96467733E+01 -1.14563984E+00  7.05973029E+00
  43   43   43     Se   34  --   2.22645481E+02  3.32712474E+01  1.05383849E-02  6.75828275E+00
  44   44   44     Se   34  --   2.33191976E+02  3.42854579E+01  1.15347757E+00  6.89857925E+00
  45   45   45     Se   34  --   2.37857500E+02  3.46103345E+01  3.23133639E-01  7.05926887E+00
------------------------------------------------------------------------------------------------
  Sum                            7.29560422E+03  1.19432240E+03 -7.59864394E-12  2.88000001E+02
```

critic2 took 19.6 s, reading the grids included, with 16 threads (AMD EPYC).

The basins hold 288.000 of the cell's 288 valence electrons, and fill 1081.10 of its 1081.10 Å³. An atom's charge is the valence count that the calculation gives it, less the electrons N in its basin. Its radius is that of a sphere of the basin's volume.

| Site | Atoms | Fractional position | Valence | N | Charge (e) | Volume (Å³) | Radius (Å) |
| --- | --- | --- | --- | --- | --- | --- | --- |
| Ti1 | 1 | 0.369 0.553 0.186 | 12 | 10.335 | +1.665 | 10.03 | 1.34 |
| Ti2 | 1 | 0.907 0.727 0.086 | 12 | 10.341 | +1.659 | 9.96 | 1.33 |
| Ti3 | 1 | 0.625 0.913 0.336 | 12 | 10.345 | +1.655 | 10.13 | 1.34 |
| Ti4 | 1 | 0.090 0.741 0.438 | 12 | 10.340 | +1.660 | 10.08 | 1.34 |
| Ti5 | 1 | 0.291 0.924 0.659 | 12 | 10.346 | +1.654 | 10.18 | 1.34 |
| Ti6 | 1 | 0.754 0.751 0.758 | 12 | 10.338 | +1.662 | 10.08 | 1.34 |
| Si1 | 1 | 0.210 0.309 0.110 | 4 | 1.958 | +2.042 | 9.22 | 1.30 |
| Si2 | 1 | 0.165 0.094 0.237 | 4 | 1.927 | +2.073 | 8.84 | 1.28 |
| Si3 | 1 | 0.876 0.316 0.435 | 4 | 1.554 | +2.446 | 7.00 | 1.19 |
| Si4 | 1 | 0.994 0.468 0.520 | 4 | 1.608 | +2.392 | 7.51 | 1.21 |
| Si5 | 1 | 0.836 0.110 0.563 | 4 | 1.936 | +2.064 | 8.93 | 1.29 |
| Si6 | 1 | 0.542 0.298 0.786 | 4 | 1.236 | +2.764 | 5.50 | 1.10 |
| Si7 | 1 | 0.666 0.486 0.846 | 4 | 1.593 | +2.407 | 7.42 | 1.21 |
| Si8 | 1 | 0.447 0.905 0.990 | 4 | 1.937 | +2.063 | 8.93 | 1.29 |
| Si9 | 1 | 0.519 0.137 0.901 | 4 | 1.593 | +2.407 | 7.42 | 1.21 |
| Se1 | 1 | 0.826 0.559 0.094 | 6 | 6.839 | -0.839 | 30.51 | 1.94 |
| Se2 | 1 | 0.545 0.746 0.344 | 6 | 6.800 | -0.800 | 29.53 | 1.92 |
| Se3 | 1 | 0.088 0.932 0.245 | 6 | 7.022 | -1.022 | 32.13 | 1.97 |
| Se4 | 1 | 0.694 0.345 0.042 | 6 | 6.981 | -0.981 | 32.98 | 1.99 |
| Se5 | 1 | 0.909 0.558 0.261 | 6 | 6.730 | -0.730 | 32.14 | 1.97 |
| Se6 | 1 | 0.454 0.747 0.162 | 6 | 6.874 | -0.874 | 30.95 | 1.95 |
| Se7 | 1 | 0.995 0.937 0.052 | 6 | 7.025 | -1.025 | 33.48 | 2.00 |
| Se8 | 1 | 0.715 0.134 0.296 | 6 | 7.026 | -1.026 | 33.62 | 2.00 |
| Se9 | 1 | 0.284 0.371 0.197 | 6 | 6.937 | -0.937 | 32.63 | 1.98 |
| Se10 | 1 | 0.139 0.143 0.134 | 6 | 7.051 | -1.051 | 34.16 | 2.01 |
| Se11 | 1 | 0.998 0.568 0.427 | 6 | 6.917 | -0.917 | 30.02 | 1.93 |
| Se12 | 1 | 0.210 0.757 0.664 | 6 | 6.801 | -0.801 | 30.64 | 1.94 |
| Se13 | 1 | 0.758 0.948 0.569 | 6 | 6.996 | -0.996 | 29.30 | 1.91 |
| Se14 | 1 | 0.366 0.361 0.371 | 6 | 7.051 | -1.051 | 34.67 | 2.02 |
| Se15 | 1 | 0.531 0.478 0.585 | 6 | 7.049 | -1.049 | 38.34 | 2.09 |
| Se16 | 1 | 0.625 0.735 0.514 | 6 | 6.750 | -0.750 | 32.34 | 1.98 |
| Se17 | 1 | 0.173 0.934 0.412 | 6 | 6.900 | -0.900 | 30.64 | 1.94 |
| Se18 | 1 | 0.387 0.154 0.619 | 6 | 7.018 | -1.018 | 36.33 | 2.05 |
| Se19 | 1 | 0.806 0.152 0.459 | 6 | 7.081 | -1.081 | 32.38 | 1.98 |
| Se20 | 1 | 0.662 0.575 0.750 | 6 | 6.926 | -0.926 | 33.75 | 2.00 |
| Se21 | 1 | 0.369 0.745 0.994 | 6 | 6.995 | -0.995 | 32.51 | 1.98 |
| Se22 | 1 | 0.434 0.979 0.890 | 6 | 7.023 | -1.023 | 34.10 | 2.01 |
| Se23 | 1 | 0.018 0.317 0.719 | 6 | 7.125 | -1.125 | 38.16 | 2.09 |
| Se24 | 1 | 0.207 0.504 0.910 | 6 | 7.060 | -1.060 | 37.62 | 2.08 |
| Se25 | 1 | 0.292 0.752 0.832 | 6 | 6.758 | -0.758 | 32.99 | 1.99 |
| Se26 | 1 | 0.840 0.946 0.734 | 6 | 6.899 | -0.899 | 34.56 | 2.02 |
| Se27 | 1 | 0.070 0.186 0.954 | 6 | 7.059 | -1.059 | 35.25 | 2.03 |
| O1 | 1 | 0.930 0.360 0.500 | 6 | 7.642 | -1.642 | 17.81 | 1.62 |
| O2 | 1 | 0.604 0.373 0.834 | 6 | 7.647 | -1.647 | 17.25 | 1.60 |
| O3 | 1 | 0.509 0.190 0.828 | 6 | 7.632 | -1.632 | 19.11 | 1.66 |

For an error bar the charges were found again in r²SCAN with lighter settings: 500 eV, a 4×1×1 mesh, a grid of 48×180×270 points and no rVV10.

```
* Integrated atomic properties
# Integrable properties 1 to 4
# Id   cp   ncp   Name  Z   mult     Volume            Pop             Lap          electrons
  1    1    1      O    8   --   1.19757736E+02  9.66393730E+00  3.09886420E-01  7.63556976E+00
  2    2    2      O    8   --   1.15899693E+02  9.69641547E+00  5.23988644E-01  7.64100981E+00
  3    3    3      O    8   --   1.28632670E+02  9.57574825E+00  6.04055687E-01  7.62462963E+00
  4    4    4      Si   14  --   6.21693369E+01  1.17952265E+01  8.99832844E-02  1.95692358E+00
  5    5    5      Si   14  --   5.95794809E+01  1.44074411E+01 -1.30196684E+00  1.92671326E+00
  6    6    6      Si   14  --   4.73128744E+01  1.13531795E+01  9.86994922E-03  1.55512182E+00
  7    7    7      Si   14  --   5.08079965E+01  1.12653742E+01 -1.30765825E-01  1.61083449E+00
  8    8    8      Si   14  --   6.03011594E+01  1.21817623E+01 -2.38297627E-01  1.93660416E+00
  9    9    9      Si   14  --   3.73778594E+01  1.13818867E+01 -4.81368768E-01  1.24029206E+00
  10   10   10     Si   14  --   5.02246654E+01  1.13018402E+01 -2.96940065E-01  1.59672629E+00
  11   11   11     Si   14  --   6.01885111E+01  1.17523783E+01  1.03257195E-01  1.93620810E+00
  12   12   12     Si   14  --   5.01963070E+01  1.20667754E+01  3.22453599E-01  1.59542106E+00
  13   13   13     Ti   22  --   6.77147118E+01  1.95090356E+01 -1.51210323E-01  1.03309460E+01
  14   14   14     Ti   22  --   6.71959742E+01  1.95373576E+01 -4.11588308E-01  1.03366037E+01
  15   15   15     Ti   22  --   6.84254480E+01  2.16191289E+01  2.86197574E-01  1.03410020E+01
  16   16   16     Ti   22  --   6.80217343E+01  1.91282836E+01 -6.49510099E-01  1.03345389E+01
  17   17   17     Ti   22  --   6.87408192E+01  2.23904153E+01  3.64721236E-03  1.03419866E+01
  18   18   18     Ti   22  --   6.80575577E+01  1.96703716E+01 -5.90425792E-01  1.03336539E+01
  19   19   19     Se   34  --   2.05820871E+02  3.33112713E+01  1.75359814E-01  6.84161039E+00
  20   20   20     Se   34  --   1.99299793E+02  3.55116133E+01 -6.35795615E-01  6.80297451E+00
  21   21   21     Se   34  --   2.16771114E+02  3.50861199E+01  1.79457113E-01  7.02223308E+00
  22   22   22     Se   34  --   2.23002730E+02  3.35185666E+01 -1.32687854E-01  6.98894097E+00
  23   23   23     Se   34  --   2.16976358E+02  3.30914606E+01  4.18970120E-01  6.73098554E+00
  24   24   24     Se   34  --   2.08842220E+02  3.33986920E+01 -3.71937206E-01  6.87529091E+00
  25   25   25     Se   34  --   2.26068880E+02  3.50888979E+01  1.64202199E-01  7.03044448E+00
  26   26   26     Se   34  --   2.27163078E+02  3.46493322E+01  4.26648985E-01  7.03224923E+00
  27   27   27     Se   34  --   2.19934520E+02  3.36298758E+01  3.73680260E-01  6.93281354E+00
  28   28   28     Se   34  --   2.30182047E+02  3.45206402E+01  7.69542741E-01  7.04450645E+00
  29   29   29     Se   34  --   2.02302087E+02  3.34245207E+01 -3.08821179E-01  6.91249895E+00
  30   30   30     Se   34  --   2.06871405E+02  3.59603172E+01 -6.17464775E-01  6.80505040E+00
  31   31   31     Se   34  --   1.97598207E+02  3.33558776E+01  7.96080062E-01  6.99575575E+00
  32   32   32     Se   34  --   2.34287150E+02  3.42841679E+01 -1.36010489E-01  7.05815299E+00
  33   33   33     Se   34  --   2.59007955E+02  3.41023875E+01  5.00501810E-01  7.05325479E+00
  34   34   34     Se   34  --   2.18280545E+02  3.45975695E+01 -4.70154703E-02  6.75173227E+00
  35   35   35     Se   34  --   2.06817101E+02  3.44896526E+01  4.24429137E-01  6.90200175E+00
  36   36   36     Se   34  --   2.45194039E+02  3.36435719E+01  4.93991099E-01  7.02180658E+00
  37   37   37     Se   34  --   2.18108839E+02  3.36138096E+01  1.37780406E-01  7.07332196E+00
  38   38   38     Se   34  --   2.27448784E+02  3.33182501E+01 -1.62148069E-01  6.92226050E+00
  39   39   39     Se   34  --   2.19454547E+02  3.36284051E+01  2.52242038E-02  6.99786430E+00
  40   40   40     Se   34  --   2.29852891E+02  3.43338324E+01 -1.52989093E+00  7.01633036E+00
  41   41   41     Se   34  --   2.57795944E+02  3.68370874E+01  3.70734350E-01  7.12709075E+00
  42   42   42     Se   34  --   2.54198596E+02  3.35715797E+01  1.85317259E-01  7.06397006E+00
  43   43   43     Se   34  --   2.22608836E+02  3.38746595E+01  6.84327026E-01  6.75917054E+00
  44   44   44     Se   34  --   2.33081281E+02  3.43224838E+01  3.24048810E-01  6.90006924E+00
  45   45   45     Se   34  --   2.38029868E+02  3.34510742E+01 -5.09789718E-01  7.06283338E+00
------------------------------------------------------------------------------------------------
  Sum                            7.29560422E+03  1.18091227E+03  2.50111043E-12  2.87999999E+02
```

critic2 took 7.3 s, reading the grids included, with 16 threads (AMD EPYC).

Then they were found with those settings in the hybrid HSE06.

```
       N       E                     dE             d eps       ncg     rms          rms(c)
DAV:   1    -0.310507888457E+03   -0.31051E+03   -0.69711E+00  1664   0.169E+01    0.361E+00
DAV:   2    -0.310312304283E+03    0.19558E+00   -0.90241E-01  2032   0.608E+00    0.223E+00
DAV:   3    -0.310351387369E+03   -0.39083E-01   -0.25333E-01  2128   0.305E+00    0.193E+00
DAV:   4    -0.310323909592E+03    0.27478E-01   -0.44888E-02  1984   0.114E+00    0.140E+00
DAV:   5    -0.310317573867E+03    0.63357E-02   -0.34504E-02  1968   0.879E-01    0.104E+00
DAV:   6    -0.310317620625E+03   -0.46757E-04   -0.10648E-02  1856   0.432E-01    0.792E-01
DAV:   7    -0.310315652909E+03    0.19677E-02   -0.13232E-03  1104   0.447E-01    0.590E-01
DAV:   8    -0.310315780278E+03   -0.12737E-03   -0.34402E-03  1280   0.201E-01    0.450E-01
DAV:   9    -0.310315394152E+03    0.38613E-03   -0.38201E-04   864   0.223E-01    0.331E-01
DAV:  10    -0.310315345136E+03    0.49016E-04   -0.50251E-04   816   0.162E-01    0.246E-01
DAV:  11    -0.310315302300E+03    0.42837E-04   -0.34897E-04   816   0.207E-01    0.184E-01
DAV:  12    -0.310315300731E+03    0.15685E-05   -0.36005E-04   768   0.136E-01    0.138E-01
DAV:  13    -0.310315309091E+03   -0.83600E-05   -0.23733E-04   768   0.156E-01    0.102E-01
DAV:  14    -0.310315319508E+03   -0.10416E-04   -0.20082E-04   768   0.120E-01
   1 F= -.31031532E+03 E0= -.31031532E+03  d E =-.118057E-35
```

```
* Integrated atomic properties
# Integrable properties 1 to 4
# Id   cp   ncp   Name  Z   mult     Volume            Pop             Lap          electrons
  1    1    1      O    8   --   1.19754151E+02  9.66607155E+00  2.97294219E-01  7.63724317E+00
  2    2    2      O    8   --   1.15841401E+02  9.69651894E+00  4.88255200E-01  7.64057529E+00
  3    3    3      O    8   --   1.28704410E+02  9.57571319E+00  5.97333855E-01  7.62441548E+00
  4    4    4      Si   14  --   6.21287834E+01  1.18058506E+01  6.29148679E-02  1.96746493E+00
  5    5    5      Si   14  --   5.95205284E+01  1.44168770E+01 -1.00886227E+00  1.93625669E+00
  6    6    6      Si   14  --   4.74449786E+01  1.13654563E+01  3.17950245E-02  1.56725127E+00
  7    7    7      Si   14  --   5.08880459E+01  1.12790740E+01 -1.22084163E-01  1.62425569E+00
  8    8    8      Si   14  --   6.02215780E+01  1.21912540E+01 -1.85290644E-01  1.94607351E+00
  9    9    9      Si   14  --   3.76516575E+01  1.13985861E+01 -4.60450921E-01  1.25663419E+00
  10   10   10     Si   14  --   5.03178887E+01  1.13159006E+01 -2.90334202E-01  1.61047026E+00
  11   11   11     Si   14  --   6.01277751E+01  1.17624323E+01  1.40433196E-01  1.94642775E+00
  12   12   12     Si   14  --   5.02240916E+01  1.20773925E+01  3.48840872E-01  1.60596998E+00
  13   13   13     Ti   22  --   6.76973565E+01  1.94627204E+01 -1.64998575E-01  1.02869250E+01
  14   14   14     Ti   22  --   6.70518719E+01  1.94885303E+01 -4.16119009E-01  1.02895052E+01
  15   15   15     Ti   22  --   6.83065470E+01  2.15730490E+01  2.71123063E-01  1.02951153E+01
  16   16   16     Ti   22  --   6.80852571E+01  1.90883879E+01 -6.41453362E-01  1.02929282E+01
  17   17   17     Ti   22  --   6.85882713E+01  2.23433037E+01  4.44883775E-03  1.02952579E+01
  18   18   18     Ti   22  --   6.80889915E+01  1.96272747E+01 -6.11418105E-01  1.02910164E+01
  19   19   19     Se   34  --   2.05514376E+02  3.33232952E+01  1.79559062E-01  6.85374951E+00
  20   20   20     Se   34  --   1.99001622E+02  3.55227109E+01 -5.94794490E-01  6.81435818E+00
  21   21   21     Se   34  --   2.16674308E+02  3.50920923E+01  2.97813913E-02  7.02896606E+00
  22   22   22     Se   34  --   2.23310690E+02  3.35217367E+01 -1.16730571E-01  6.99178666E+00
  23   23   23     Se   34  --   2.17486788E+02  3.31203713E+01  3.94498366E-01  6.75914225E+00
  24   24   24     Se   34  --   2.08686333E+02  3.34172447E+01 -3.71223282E-01  6.89402110E+00
  25   25   25     Se   34  --   2.26003360E+02  3.50869247E+01  1.39294923E-01  7.02945951E+00
  26   26   26     Se   34  --   2.27043576E+02  3.46459732E+01  4.79606596E-01  7.02945358E+00
  27   27   27     Se   34  --   2.20093138E+02  3.36412642E+01  3.65012471E-01  6.94360917E+00
  28   28   28     Se   34  --   2.30300402E+02  3.45170073E+01  6.60075895E-01  7.04107745E+00
  29   29   29     Se   34  --   2.02543924E+02  3.34362542E+01 -3.22663217E-01  6.92436702E+00
  30   30   30     Se   34  --   2.06540471E+02  3.59722468E+01 -5.91771404E-01  6.81677738E+00
  31   31   31     Se   34  --   1.97456659E+02  3.33619725E+01  7.83493233E-01  7.00182896E+00
  32   32   32     Se   34  --   2.34219567E+02  3.42770120E+01 -1.44779008E-01  7.05066423E+00
  33   33   33     Se   34  --   2.59107986E+02  3.40992720E+01  4.51307190E-01  7.04942266E+00
  34   34   34     Se   34  --   2.18679365E+02  3.46252608E+01 -1.19843141E-01  6.78017022E+00
  35   35   35     Se   34  --   2.06619313E+02  3.45065739E+01  4.45286106E-01  6.91926703E+00
  36   36   36     Se   34  --   2.45112471E+02  3.36387482E+01  5.31497441E-01  7.01704856E+00
  37   37   37     Se   34  --   2.18099039E+02  3.36081028E+01  1.02322603E-01  7.06732932E+00
  38   38   38     Se   34  --   2.27705255E+02  3.33293127E+01 -1.21206726E-01  6.93249393E+00
  39   39   39     Se   34  --   2.19199345E+02  3.36302944E+01  8.59237195E-03  7.00075677E+00
  40   40   40     Se   34  --   2.29682655E+02  3.43244721E+01 -1.48669073E+00  7.00754699E+00
  41   41   41     Se   34  --   2.57487031E+02  3.68249032E+01  3.24582225E-01  7.11383878E+00
  42   42   42     Se   34  --   2.54385007E+02  3.35702027E+01  1.68603615E-01  7.06147568E+00
  43   43   43     Se   34  --   2.23087748E+02  3.39042739E+01  6.72984317E-01  6.78818429E+00
  44   44   44     Se   34  --   2.32926270E+02  3.43386469E+01  3.18293693E-01  6.91607368E+00
  45   45   45     Se   34  --   2.37993937E+02  3.34417427E+01 -5.26516813E-01  7.05334368E+00
------------------------------------------------------------------------------------------------
  Sum                            7.29560422E+03  1.18091231E+03 -3.16169313E-12  2.87999999E+02
```

The error bar is the root of the sum of the squares of the two changes in each element's mean. It covers the settings and the choice between these two functionals, and not the choice of how to divide space.

| Element | First run (e) | Lighter settings (e) | HSE06 (e) | ± |
| --- | --- | --- | --- | --- |
| Ti | +1.659 | +1.664 | +1.708 | 0.045 |
| Si | +2.295 | +2.294 | +2.282 | 0.012 |
| Se | -0.952 | -0.953 | -0.959 | 0.006 |
| O | -1.640 | -1.634 | -1.634 | 0.006 |

Hirshfeld's rule divides space otherwise. It shares the density at each point among the atoms in proportion to their free, neutral densities, and usually gives smaller charges. Here it was applied to the smooth valence density of the first run.

```
* Integrated atomic properties
# Integrable properties 1 to 4
# Id   cp   ncp   Name  Z   mult     Volume            Pop             Lap          electrons
  1    1    1      O    8   --   6.54428319E+01  8.31073887E+00 -2.95545471E+00  6.26010065E+00
  2    2    2      O    8   --   6.27628430E+01  8.27889372E+00 -2.98363147E+00  6.25887654E+00
  3    3    3      O    8   --   6.93050342E+01  8.30754993E+00 -2.94758264E+00  6.25820557E+00
  4    4    4      Si   14  --   1.36457009E+02  1.37570297E+01  1.80690625E+00  3.79376912E+00
  5    5    5      Si   14  --   1.34103516E+02  1.39215091E+01  1.76116008E+00  3.78612770E+00
  6    6    6      Si   14  --   1.36255532E+02  1.36206676E+01  2.83127458E+00  3.71566444E+00
  7    7    7      Si   14  --   1.41499018E+02  1.36082058E+01  2.77682240E+00  3.72071357E+00
  8    8    8      Si   14  --   1.34139779E+02  1.39212624E+01  1.77205962E+00  3.78168072E+00
  9    9    9      Si   14  --   1.46009246E+02  1.33218917E+01  3.84174108E+00  3.64399645E+00
  10   10   10     Si   14  --   1.40628546E+02  1.36922701E+01  2.81889207E+00  3.71633324E+00
  11   11   11     Si   14  --   1.33316727E+02  1.36823603E+01  1.75616926E+00  3.78022327E+00
  12   12   12     Si   14  --   1.43200485E+02  1.38846242E+01  2.82633351E+00  3.71149359E+00
  13   13   13     Ti   22  --   1.40440456E+02  2.10859170E+01  1.85104550E+00  1.17489675E+01
  14   14   14     Ti   22  --   1.39022115E+02  2.19541447E+01  1.82169071E+00  1.17532771E+01
  15   15   15     Ti   22  --   1.38864264E+02  2.16102032E+01  1.79457027E+00  1.17500625E+01
  16   16   16     Ti   22  --   1.40205967E+02  2.18665642E+01  1.82840505E+00  1.17498668E+01
  17   17   17     Ti   22  --   1.42139385E+02  2.11822993E+01  1.79321291E+00  1.17448130E+01
  18   18   18     Ti   22  --   1.42682615E+02  2.11253955E+01  1.83630110E+00  1.17500611E+01
  19   19   19     Se   34  --   1.71135802E+02  3.34515633E+01 -8.83504171E-01  6.13887617E+00
  20   20   20     Se   34  --   1.67549502E+02  3.36915737E+01 -8.45909828E-01  6.11976587E+00
  21   21   21     Se   34  --   1.78060928E+02  3.26209990E+01 -1.00759465E+00  6.11223480E+00
  22   22   22     Se   34  --   1.86706140E+02  3.24782262E+01 -8.76822236E-01  6.09491298E+00
  23   23   23     Se   34  --   1.84251449E+02  3.26516596E+01 -7.12072703E-01  6.15638842E+00
  24   24   24     Se   34  --   1.73664843E+02  3.27286259E+01 -9.02947381E-01  6.14616337E+00
  25   25   25     Se   34  --   1.87283089E+02  3.25269242E+01 -1.02628898E+00  6.04227976E+00
  26   26   26     Se   34  --   1.86827825E+02  3.27466081E+01 -1.02208166E+00  6.04491649E+00
  27   27   27     Se   34  --   1.82967090E+02  3.33044778E+01 -8.74872418E-01  6.14482688E+00
  28   28   28     Se   34  --   1.92293077E+02  3.30139992E+01 -9.09676728E-01  6.11359056E+00
  29   29   29     Se   34  --   1.69211755E+02  3.36624420E+01 -8.33756286E-01  6.14119900E+00
  30   30   30     Se   34  --   1.75025275E+02  3.25214604E+01 -8.45211477E-01  6.11569542E+00
  31   31   31     Se   34  --   1.62520607E+02  3.61067358E+01 -1.01385408E+00  6.09586277E+00
  32   32   32     Se   34  --   1.91929374E+02  3.30430228E+01 -9.02914186E-01  6.09368261E+00
  33   33   33     Se   34  --   2.12756591E+02  3.32753924E+01 -8.84885955E-01  6.10091129E+00
  34   34   34     Se   34  --   1.83691100E+02  3.27797834E+01 -7.37148148E-01  6.16238553E+00
  35   35   35     Se   34  --   1.70150133E+02  3.28250534E+01 -9.16925866E-01  6.15666970E+00
  36   36   36     Se   34  --   2.00957218E+02  3.30646236E+01 -9.98908635E-01  6.04415539E+00
  37   37   37     Se   34  --   1.80118968E+02  3.30246831E+01 -9.19495521E-01  6.09999454E+00
  38   38   38     Se   34  --   1.91002778E+02  3.50166883E+01 -8.37460731E-01  6.14318660E+00
  39   39   39     Se   34  --   1.82860817E+02  4.86463283E+01 -1.03400441E+00  6.08767821E+00
  40   40   40     Se   34  --   1.92096302E+02  3.24849545E+01 -8.80534483E-01  6.06235300E+00
  41   41   41     Se   34  --   2.06231878E+02  3.30527640E+01 -8.96068041E-01  6.11220264E+00
  42   42   42     Se   34  --   2.07660965E+02  3.86813954E+01 -9.07185318E-01  6.11217053E+00
  43   43   43     Se   34  --   1.87506509E+02  3.26537558E+01 -7.33108862E-01  6.17587834E+00
  44   44   44     Se   34  --   1.91653672E+02  3.35062496E+01 -9.20376311E-01  6.15942980E+00
  45   45   45     Se   34  --   1.93015165E+02  3.36308870E+01 -9.06306497E-01  6.09835732E+00
------------------------------------------------------------------------------------------------
  Sum                            7.29560422E+03  1.19432240E+03  1.25196742E-10  2.88000001E+02
```

critic2 took 28.7 s, reading the grids included, with 16 threads (AMD EPYC).

| Element | Valence | Mean N | Hirshfeld charge (e) | Bader charge (e) |
| --- | --- | --- | --- | --- |
| Ti | 12 | 11.750 | +0.250 | +1.659 |
| Si | 4 | 3.739 | +0.261 | +2.295 |
| Se | 6 | 6.114 | -0.114 | -0.952 |
| O | 6 | 6.259 | -0.259 | -1.640 |

The nominal charges are oxidation states that were assumed with the composition, and not calculated, so they need not be this structure's. Against them the mean Bader charges are Ti +1.66 for +4 (41%), Si +2.30 for +4 (57%), Se -0.95 for -2 (48%) and O -1.64 for -2 (82%).

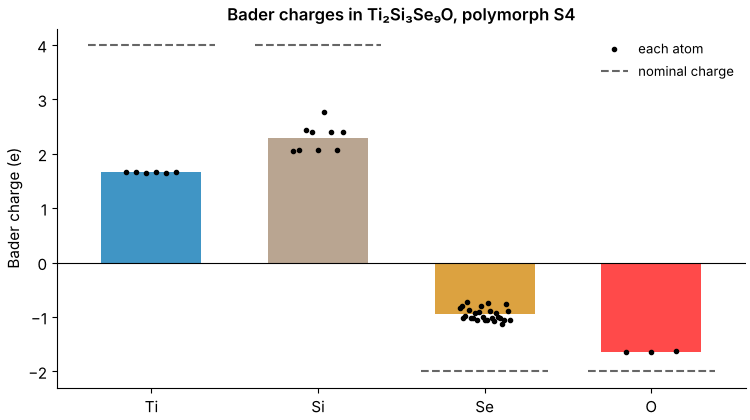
The Bader charge of each atom (dots) and each element's mean (bars), with the assumed nominal charges (dashed).

Neighbours are pairs with no third atom in the sphere that they span, and within 1.2 times either atom's nearest distance, with each distance scaled by the two covalent radii. A contact with under a fifth of the density of the densest one between the same elements is left out, as is one whose line dips twice. Along each pair's straight line the density of all electrons was interpolated, and its least value found. That lies close to the bond critical point of an unbent bond. It is low where closed shells touch, and higher where electrons are shared. Its place divides the distance into two radii.

| Pair | Distance (Å) | In the cell | Least density (e/Å³) | First radius (Å) | Second radius (Å) |
| --- | --- | --- | --- | --- | --- |
| Si6–O2 | 1.618 | 1 | 1.055 | 0.68 | 0.94 |
| Si3–O1 | 1.627 | 1 | 1.043 | 0.68 | 0.94 |
| Si9–O3 | 1.628 | 1 | 1.034 | 0.68 | 0.94 |
| Si6–O3 | 1.637 | 1 | 1.014 | 0.67 | 0.97 |
| Si7–O2 | 1.649 | 1 | 0.971 | 0.68 | 0.97 |
| Si4–O1 | 1.664 | 1 | 0.945 | 0.68 | 0.98 |
| Si1–Se9 | 2.229 | 1 | 0.682 | 0.82 | 1.40 |
| Si2–Se10 | 2.232 | 1 | 0.672 | 0.80 | 1.43 |
| Si5–Se19 | 2.237 | 1 | 0.664 | 0.81 | 1.43 |
| Si7–Se20 | 2.245 | 1 | 0.675 | 0.81 | 1.44 |
| Si4–Se11 | 2.247 | 1 | 0.673 | 0.81 | 1.44 |
| Si8–Se21 | 2.249 | 1 | 0.671 | 0.83 | 1.42 |
| Si8–Se22 | 2.253 | 1 | 0.659 | 0.81 | 1.44 |
| Si2–Se3 | 2.265 | 1 | 0.653 | 0.82 | 1.45 |
| Si5–Se13 | 2.266 | 1 | 0.652 | 0.84 | 1.43 |
| Si3–Se19 | 2.275 | 1 | 0.642 | 0.82 | 1.46 |
| Si6–Se23 | 2.286 | 2 | 0.644 | 0.82 | 1.46 |
| Si9–Se22 | 2.289 | 1 | 0.630 | 0.82 | 1.46 |
| Si9–Se27 | 2.296 | 2 | 0.627 | 0.83 | 1.47 |
| Si3–Se14 | 2.297 | 2 | 0.628 | 0.83 | 1.47 |
| Si4–Se15 | 2.302 | 2 | 0.622 | 0.83 | 1.47 |
| Si7–Se24 | 2.307 | 2 | 0.616 | 0.83 | 1.48 |
| Si1–Se10 | 2.311 | 1 | 0.595 | 0.83 | 1.48 |
| Si1–Se4 | 2.317 | 2 | 0.603 | 0.86 | 1.46 |
| Si5–Se18 | 2.321 | 2 | 0.598 | 0.86 | 1.46 |
| Si2–Se8 | 2.325 | 2 | 0.593 | 0.86 | 1.46 |
| Si8–Se7 | 2.331 | 2 | 0.587 | 0.86 | 1.47 |
| Ti3–Se2 | 2.336 | 1 | 0.634 | 1.10 | 1.24 |
| Ti5–Se12 | 2.342 | 1 | 0.624 | 1.10 | 1.24 |
| Ti2–Se1 | 2.348 | 1 | 0.616 | 1.10 | 1.24 |
| Ti6–Se25 | 2.418 | 2 | 0.524 | 1.11 | 1.31 |
| Ti4–Se16 | 2.421 | 2 | 0.522 | 1.11 | 1.31 |
| Ti1–Se5 | 2.429 | 2 | 0.518 | 1.12 | 1.31 |
| Ti2–Se6 | 2.476 | 2 | 0.474 | 1.14 | 1.34 |
| Ti5–Se26 | 2.478 | 2 | 0.472 | 1.14 | 1.34 |
| Ti3–Se17 | 2.480 | 2 | 0.468 | 1.14 | 1.34 |
| Ti4–Se11 | 2.498 | 1 | 0.453 | 1.12 | 1.37 |
| Ti6–Se20 | 2.517 | 1 | 0.439 | 1.13 | 1.38 |
| Ti1–Se9 | 2.531 | 1 | 0.413 | 1.14 | 1.39 |
| Ti5–Se13 | 2.631 | 2 | 0.351 | 1.18 | 1.45 |
| Ti3–Se3 | 2.654 | 2 | 0.336 | 1.19 | 1.46 |
| Ti2–Se21 | 2.667 | 2 | 0.329 | 1.20 | 1.47 |
| Ti1–Se1 | 2.672 | 2 | 0.310 | 1.20 | 1.47 |
| Ti4–Se17 | 2.677 | 1 | 0.307 | 1.20 | 1.47 |
| Ti1–Se6 | 2.699 | 1 | 0.294 | 1.21 | 1.48 |
| Ti6–Se12 | 2.705 | 2 | 0.293 | 1.22 | 1.49 |
| Ti6–Se26 | 2.711 | 1 | 0.287 | 1.22 | 1.49 |
| Ti4–Se2 | 2.723 | 2 | 0.281 | 1.23 | 1.50 |
| Ti2–Se7 | 2.936 | 1 | 0.189 | 1.29 | 1.64 |
| Ti3–Se8 | 3.103 | 1 | 0.136 | 1.33 | 1.77 |

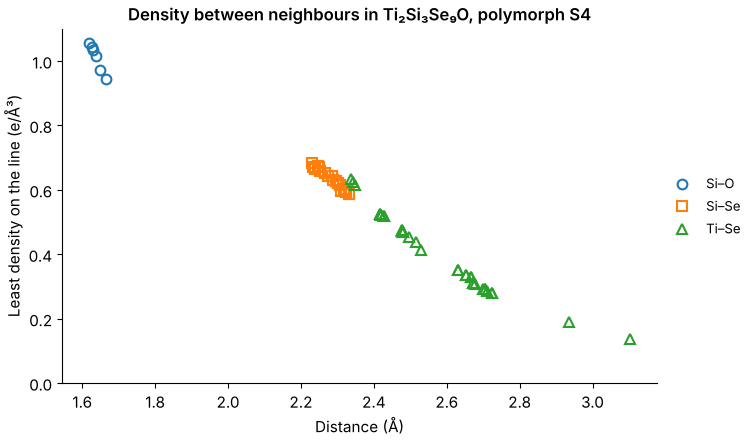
The least electron density on the straight line between each pair of neighbours, against their distance.

This is the density in e/Å³ along the densest contact of each pair of elements, against the share of the way from the first atom to the second.

| Share | Si–O, 1.62 Å | Si–Se, 2.23 Å | Ti–Se, 2.34 Å |
| --- | --- | --- | --- |
| 0.15 | 35.6 | 13 | 10.5 |
| 0.20 | 14.7 | 3.61 | 7.05 |
| 0.25 | 5.83 | 1.27 | 3.91 |
| 0.30 | 2.48 | 0.764 | 2.02 |
| 0.35 | 1.36 | 0.684 | 1.12 |
| 0.40 | 1.07 | 0.689 | 0.753 |
| 0.45 | 1.1 | 0.714 | 0.64 |
| 0.50 | 1.28 | 0.762 | 0.653 |
| 0.55 | 1.59 | 0.84 | 0.739 |
| 0.60 | 2.03 | 0.958 | 0.883 |
| 0.65 | 2.66 | 1.16 | 1.09 |
| 0.70 | 3.51 | 1.62 | 1.49 |
| 0.75 | 4.62 | 3.26 | 2.71 |
| 0.80 | 5.93 | 9.89 | 7.84 |
| 0.85 | 8.15 | 35 | 29.2 |

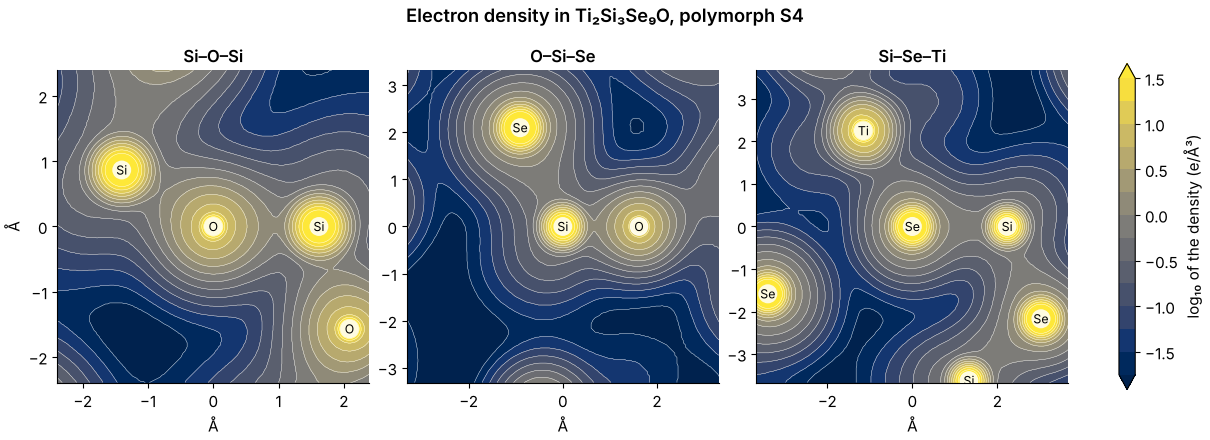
The density of all electrons in planes through Si–O–Si, O–Si–Se and Si–Se–Ti, with contours a quarter of a decade apart. Atoms within 0.35 Å of a plane are labelled.

The electron localisation function, ELF, is near 1 where electrons pair, 0.5 in a uniform gas, and near 0 between closed shells. It was found from the smooth valence orbitals on a grid of 24×90×140 points, so it is only qualitative near a nucleus, and means nothing inside the cores. These are its values along the same lines.

| Share | Si–O | Si–Se | Ti–Se |
| --- | --- | --- | --- |
| 0.25 | 0.30 | 0.75 | 0.77 |
| 0.30 | 0.49 | 0.85 | 0.61 |
| 0.35 | 0.65 | 0.88 | 0.41 |
| 0.40 | 0.75 | 0.89 | 0.32 |
| 0.45 | 0.80 | 0.89 | 0.42 |
| 0.50 | 0.83 | 0.87 | 0.60 |
| 0.55 | 0.85 | 0.86 | 0.76 |
| 0.60 | 0.85 | 0.83 | 0.83 |
| 0.65 | 0.84 | 0.80 | 0.84 |
| 0.70 | 0.81 | 0.75 | 0.82 |
| 0.75 | 0.74 | 0.67 | 0.77 |

| Pair | Mean ELF where the density is least |
| --- | --- |
| Si–O | 0.77 |
| Si–Se | 0.90 |
| Ti–Se | 0.35 |

Only the outer shell of Si counts in this ELF, which raises it beside that element even where a bond is ionic. A high value there doesn't show covalent bonding.

Its maxima above 0.6 that lie over 0.45 Å from every nucleus mark bonding pairs, lone pairs, or the closed outer shell of an anion or a cation. One this close to a heavy atom can lie inside its core. In a void with almost no density the function is unreliable. Those over 0.5 Å beyond the nearest atom's covalent radius aren't listed. This is the highest beside each site.

| Nearest site | ELF | Fractional position | Distance (Å) | Next nearest | Its distance (Å) |
| --- | --- | --- | --- | --- | --- |
| Se23 | 0.94 | 0.042 0.378 0.700 | 0.89 | Si6 | 2.68 |
| Se15 | 0.94 | 0.583 0.533 0.600 | 0.91 | Si4 | 2.73 |
| Se27 | 0.94 | 0.083 0.156 0.993 | 0.88 | Si9 | 2.71 |
| Se24 | 0.94 | 0.250 0.567 0.914 | 0.91 | Si7 | 2.69 |
| Se14 | 0.94 | 0.375 0.422 0.357 | 0.86 | Si3 | 2.70 |
| Se8 | 0.94 | 0.750 0.189 0.307 | 0.85 | Si2 | 2.83 |
| Se22 | 0.94 | 0.625 0.967 0.871 | 0.87 | Si8 | 2.68 |
| Se7 | 0.94 | 0.042 0.989 0.064 | 0.82 | Si8 | 2.77 |
| Se4 | 0.94 | 0.708 0.411 0.029 | 0.93 | Si1 | 2.72 |
| Se18 | 0.94 | 0.417 0.211 0.621 | 0.81 | Si5 | 2.74 |
| Se19 | 0.94 | 0.583 0.133 0.443 | 0.87 | Si3 | 2.65 |
| Se10 | 0.94 | 0.333 0.122 0.121 | 0.87 | Si2 | 2.59 |
| Se3 | 0.93 | 0.042 0.911 0.207 | 0.92 | Si2 | 2.77 |
| Se21 | 0.93 | 0.333 0.711 0.964 | 0.87 | Se25 | 2.83 |
| Se13 | 0.93 | 0.750 0.933 0.536 | 0.78 | Si5 | 2.65 |
| Se20 | 0.93 | 0.708 0.544 0.721 | 0.86 | Si7 | 2.70 |
| Si6 | 0.93 | 0.333 0.300 0.764 | 0.85 | Se23 | 1.45 |
| Se12 | 0.92 | 0.167 0.711 0.643 | 0.85 | Ti5 | 3.08 |
| Se11 | 0.92 | 0.958 0.544 0.393 | 0.87 | Si4 | 2.78 |
| Se2 | 0.92 | 0.500 0.700 0.321 | 0.87 | Ti3 | 3.08 |
| Se6 | 0.92 | 0.500 0.778 0.193 | 0.87 | Ti2 | 3.08 |
| Se26 | 0.92 | 0.875 0.978 0.764 | 0.86 | Ti5 | 3.10 |
| Se9 | 0.92 | 0.375 0.333 0.229 | 0.86 | Si1 | 2.68 |
| Se17 | 0.92 | 0.208 0.967 0.443 | 0.88 | Ti3 | 3.12 |
| Se1 | 0.91 | 0.792 0.522 0.071 | 0.77 | Se4 | 2.68 |
| Si4 | 0.91 | 0.208 0.467 0.543 | 0.88 | Se15 | 1.43 |
| Si7 | 0.91 | 0.875 0.489 0.871 | 0.90 | Se24 | 1.41 |
| Si3 | 0.91 | 0.833 0.244 0.450 | 1.00 | Se19 | 1.28 |
| Si9 | 0.91 | 0.333 0.156 0.921 | 0.92 | Se27 | 1.38 |
| Se5 | 0.91 | 0.917 0.567 0.300 | 0.89 | Se11 | 2.78 |
| Se16 | 0.91 | 0.667 0.744 0.550 | 0.82 | Se13 | 2.97 |
| Se25 | 0.91 | 0.333 0.778 0.864 | 0.84 | Se21 | 2.78 |
| Si8 | 0.90 | 0.417 0.844 0.986 | 0.88 | Se21 | 1.39 |
| Si1 | 0.90 | 0.000 0.322 0.086 | 0.90 | Se4 | 1.42 |
| Si5 | 0.90 | 0.667 0.133 0.586 | 0.95 | Se18 | 1.38 |
| Si2 | 0.90 | 0.375 0.111 0.257 | 0.87 | Se8 | 1.46 |
| O1 | 0.88 | 0.875 0.333 0.521 | 0.58 | Si4 | 1.91 |
| O3 | 0.88 | 0.500 0.156 0.814 | 0.62 | Si9 | 1.85 |
| O2 | 0.87 | 0.625 0.344 0.857 | 0.59 | Si6 | 1.79 |
| Ti2 | 0.86 | 0.792 0.722 0.071 | 0.51 | Se21 | 2.18 |
| Ti3 | 0.85 | 0.500 0.911 0.321 | 0.53 | Se3 | 2.14 |
| Ti1 | 0.85 | 0.250 0.556 0.171 | 0.51 | Se1 | 2.18 |
| Ti5 | 0.85 | 0.375 0.922 0.643 | 0.48 | Se13 | 2.16 |
| Ti4 | 0.85 | 0.167 0.744 0.421 | 0.47 | Se2 | 2.25 |
| Ti6 | 0.85 | 0.625 0.744 0.743 | 0.55 | Se12 | 2.18 |

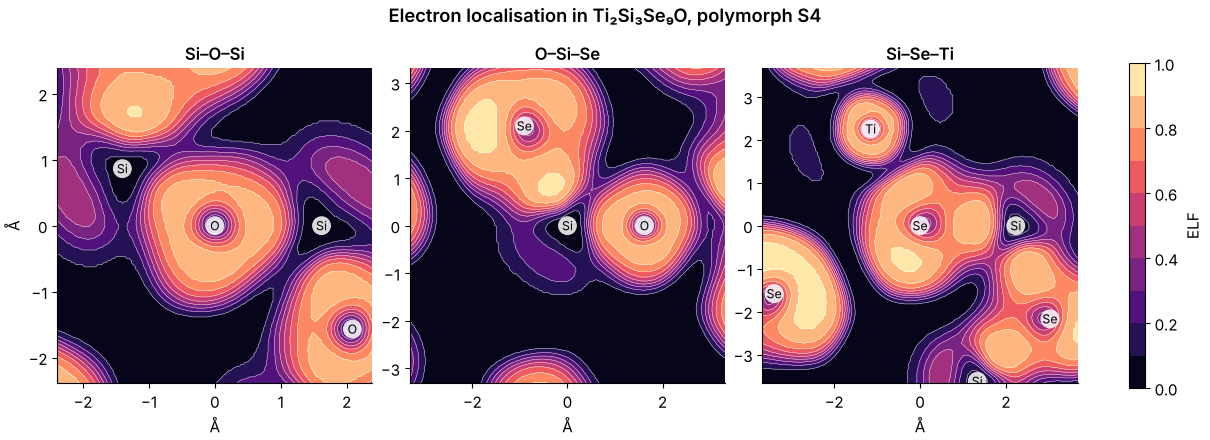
The electron localisation function of the valence electrons in planes through Si–O–Si, O–Si–Se and Si–Se–Ti. Atoms within 0.35 Å of a plane are labelled, and values inside their cores mean nothing. Any specks or ragged edges where the density is low are numerical noise.

VASP averages an electron's electrostatic energy in the smooth density over a small sphere round each nucleus. Between atoms of one element, a lower energy tends to bind the core electrons more tightly. It isn't a core level, which also feels exchange and correlation, and the true shape of the atom's own shells inside its sphere. So calculated core levels can split by more or less. These are VASP's values in eV, with the atoms in order of atomic number.

```
 average (electrostatic) potential at core
       1-122.1995       2-122.1425       3-122.4141       4 -90.1802       5 -90.5825
       6 -90.3734       7 -90.0423       8 -90.5383       9 -90.4551      10 -90.0629
      11 -90.8106      12 -90.6298      13-106.8485      14-107.0615      15-106.9251
      16-106.6523      17-106.8979      18-106.6809      19 -59.0976      20 -58.9717
      21 -59.3720      22 -59.2830      23 -58.6265      24 -59.1636      25 -60.1119
      26 -59.9042      27 -58.8150      28 -59.3202      29 -58.5098      30 -58.9914
      31 -59.3507      32 -59.2126      33 -58.9503      34 -58.5311      35 -59.0364
      36 -59.8440      37 -59.3180      38 -58.5084      39 -59.5099      40 -59.6283
      41 -59.1823      42 -58.9638      43 -58.5517      44 -58.9982      45 -59.5021
```

| Site | Energy at the core (eV) | Below the element's mean (eV) | Madelung potential of the Bader charges (V) | Of the nominal charges (V) |
| --- | --- | --- | --- | --- |
| Ti1 | -106.849 | 0.00 | -13.15 | -32.09 |
| Ti2 | -107.061 | +0.22 | -10.66 | -23.86 |
| Ti3 | -106.925 | +0.08 | -11.29 | -24.56 |
| Ti4 | -106.652 | -0.19 | -12.87 | -32.15 |
| Ti5 | -106.898 | +0.05 | -10.83 | -23.69 |
| Ti6 | -106.681 | -0.16 | -12.18 | -30.29 |
| Si1 | -90.180 | -0.23 | -16.57 | -33.51 |
| Si2 | -90.582 | +0.17 | -14.61 | -26.47 |
| Si3 | -90.373 | -0.03 | -22.26 | -36.04 |
| Si4 | -90.042 | -0.37 | -22.22 | -38.34 |
| Si5 | -90.538 | +0.13 | -14.83 | -25.86 |
| Si6 | -90.455 | +0.05 | -28.65 | -39.27 |
| Si7 | -90.063 | -0.35 | -22.72 | -38.51 |
| Si8 | -90.811 | +0.40 | -13.12 | -24.46 |
| Si9 | -90.630 | +0.22 | -20.92 | -32.01 |
| Se1 | -59.098 | -0.06 | +9.24 | +22.68 |
| Se2 | -58.972 | -0.19 | +7.06 | +17.91 |
| Se3 | -59.372 | +0.21 | +11.28 | +25.35 |
| Se4 | -59.283 | +0.13 | +8.25 | +15.92 |
| Se5 | -58.627 | -0.53 | +4.36 | +11.19 |
| Se6 | -59.164 | +0.01 | +9.17 | +23.08 |
| Se7 | -60.112 | +0.95 | +13.42 | +27.80 |
| Se8 | -59.904 | +0.75 | +12.23 | +24.91 |
| Se9 | -58.815 | -0.34 | +9.51 | +18.86 |
| Se10 | -59.320 | +0.16 | +11.97 | +23.46 |
| Se11 | -58.510 | -0.65 | +8.68 | +14.64 |
| Se12 | -58.991 | -0.17 | +7.58 | +18.70 |
| Se13 | -59.351 | +0.19 | +11.27 | +25.33 |
| Se14 | -59.213 | +0.06 | +9.82 | +14.67 |
| Se15 | -58.950 | -0.21 | +8.96 | +13.60 |
| Se16 | -58.531 | -0.63 | +6.20 | +14.93 |
| Se17 | -59.036 | -0.12 | +9.55 | +24.21 |
| Se18 | -59.844 | +0.69 | +11.69 | +25.73 |
| Se19 | -59.318 | +0.16 | +12.18 | +23.27 |
| Se20 | -58.508 | -0.65 | +8.73 | +15.41 |
| Se21 | -59.510 | +0.35 | +11.64 | +24.88 |
| Se22 | -59.628 | +0.47 | +12.57 | +24.43 |
| Se23 | -59.182 | +0.02 | +10.11 | +15.88 |
| Se24 | -58.964 | -0.19 | +9.09 | +14.56 |
| Se25 | -58.552 | -0.61 | +7.36 | +17.97 |
| Se26 | -58.998 | -0.16 | +9.98 | +25.35 |
| Se27 | -59.502 | +0.34 | +11.60 | +21.50 |
| O1 | -122.200 | -0.05 | +25.84 | +37.66 |
| O2 | -122.142 | -0.11 | +25.50 | +35.79 |
| O3 | -122.414 | +0.16 | +25.41 | +37.79 |

The Madelung potentials are Ewald sums over point charges at the other nuclei. A higher one binds electrons more tightly, but it leaves out the atom's own charge and the shapes of its neighbours, so it need not follow small shifts. Their energy, E = ½ Σ qV, is -10.14 eV per atom with the Bader charges and -35.10 with the nominal ones.

## Thermal expansion and heat capacity of polymorph S4

The phonons here are calculated in the learned interatomic potential that was used for the structure search.

A harmonic crystal doesn't expand. A real one does because its frequencies change with strain, so that straining it can lower the phonons' free energy at the cost of some elastic energy. Two routes are taken. The first expands to first order about the static structure, which gives every direction. The second finds the least of the free energy over several volumes, which also gives the bulk modulus against temperature, but it keeps the static shape of the cell at each volume. Neither includes the change of frequency that the phonons' own amplitudes bring.

### Polymorph S4

The structure (Cm, 45 atoms) was taken from DFT and relaxed again in the learned potential, since phonons need a structure at rest in the forces that are used. Its volume went from 24.024 to 23.416 Å³ per atom, a change of −2.5%, and the furthest that an atom moved within the cell was 0.066 Å. The conventional cell is then a = 28.044, b = 3.524 and c = 23.651 Å, with α = 90.0°, β = 115.6° and γ = 90.0°.

The force constants come from moving each of the 45 atoms of the primitive cell by ±0.02 Å along three axes, in a supercell of 1935 atoms whose shortest repeat is 36.8 Å. On a mesh of 20×6×4 wave vectors, which avoids Γ, the frequencies reach 33.24 THz and average 7.01 THz. The lowest is 0.15 THz, so none is imaginary.

The mesh's modes are spread as follows, per atom of the crystal. Each mode is divided among the elements by their shares of its kinetic energy.

| Frequency (THz) | All | O | Si | Ti | Se |
| --- | --- | --- | --- | --- | --- |
| 0.00 to 1.11 | 0.0571 | 0.0011 | 0.0048 | 0.0060 | 0.0453 |
| 1.11 to 2.22 | 0.3140 | 0.0061 | 0.0181 | 0.0192 | 0.2706 |
| 2.22 to 3.32 | 0.4890 | 0.0077 | 0.0308 | 0.0419 | 0.4086 |
| 3.32 to 4.43 | 0.4293 | 0.0067 | 0.0238 | 0.0317 | 0.3670 |
| 4.43 to 5.54 | 0.3319 | 0.0051 | 0.0235 | 0.0200 | 0.2832 |
| 5.54 to 6.65 | 0.1544 | 0.0046 | 0.0033 | 0.0250 | 0.1216 |
| 6.65 to 7.76 | 0.2245 | 0.0335 | 0.0065 | 0.0680 | 0.1166 |
| 7.76 to 8.86 | 0.0968 | 0.0215 | 0.0041 | 0.0406 | 0.0306 |
| 8.86 to 9.97 | 0.2097 | 0.0297 | 0.0245 | 0.0961 | 0.0594 |
| 9.97 to 11.08 | 0.1003 | 0.0020 | 0.0256 | 0.0458 | 0.0268 |
| 11.08 to 12.19 | 0.1073 | 0.0090 | 0.0775 | 0.0015 | 0.0192 |
| 12.19 to 13.30 | 0.1480 | 0.0021 | 0.1187 | 0.0031 | 0.0241 |
| 13.30 to 14.40 | 0.1274 | 0.0028 | 0.1072 | 0.0008 | 0.0166 |
| 14.40 to 15.51 | 0.0615 | 0.0020 | 0.0518 | 0.0002 | 0.0075 |
| 15.51 to 16.62 | 0.0156 | 0.0003 | 0.0131 | 0.0001 | 0.0021 |
| 18.84 to 19.94 | 0.0133 | 0.0020 | 0.0112 | 0.0000 | 0.0002 |
| 19.94 to 21.05 | 0.0444 | 0.0099 | 0.0341 | 0.0000 | 0.0004 |
| 21.05 to 22.16 | 0.0089 | 0.0020 | 0.0069 | 0.0000 | 0.0001 |
| 28.81 to 29.92 | 0.0133 | 0.0103 | 0.0030 | 0.0000 | 0.0000 |
| 29.92 to 31.03 | 0.0222 | 0.0170 | 0.0052 | 0.0000 | 0.0000 |
| 31.03 to 32.13 | 0.0222 | 0.0177 | 0.0045 | 0.0000 | 0.0000 |
| 32.13 to 33.24 | 0.0089 | 0.0071 | 0.0018 | 0.0000 | 0.0000 |

#### Heat capacity and entropy

With x = hν/kT, a mode adds k·x²eˣ/(eˣ − 1)² to the heat capacity, k[x/(eˣ − 1) − ln(1 − e⁻ˣ)] to the entropy, and hν/2 + kT ln(1 − e⁻ˣ) to the free energy. These are averaged over the mesh, and given per atom. The mean square frequency is 81.29 THz², which corresponds to a Debye temperature of (h/k)·√(5⟨ν²⟩/3) = 559 K.

| T (K) | Free energy (meV) | Energy (meV) | Entropy (k) | Cv (k) | Cv (J/(g K)) |
| --- | --- | --- | --- | --- | --- |
| 0 | 43.51 | 43.51 | 0.0000 | 0.0000 | 0.0000 |
| 30 | 43.38 | 43.83 | 0.1738 | 0.3845 | 0.0529 |
| 40 | 43.17 | 44.26 | 0.3163 | 0.6168 | 0.0848 |
| 50 | 42.83 | 44.89 | 0.4777 | 0.8347 | 0.1148 |
| 75 | 41.34 | 47.19 | 0.9053 | 1.2821 | 0.1764 |
| 100 | 38.94 | 50.33 | 1.3221 | 1.6160 | 0.2223 |
| 125 | 35.67 | 54.10 | 1.7113 | 1.8706 | 0.2573 |
| 150 | 31.59 | 58.35 | 2.0705 | 2.0670 | 0.2843 |
| 200 | 21.26 | 67.89 | 2.7057 | 2.3401 | 0.3219 |
| 250 | 8.40 | 78.37 | 3.2478 | 2.5127 | 0.3456 |
| 300 | −6.62 | 89.46 | 3.7167 | 2.6273 | 0.3614 |
| 350 | −23.54 | 100.96 | 4.1280 | 2.7067 | 0.3723 |
| 400 | −42.13 | 112.75 | 4.4934 | 2.7639 | 0.3802 |
| 450 | −62.21 | 124.76 | 4.8215 | 2.8063 | 0.3860 |
| 500 | −83.63 | 136.92 | 5.1189 | 2.8385 | 0.3904 |
| 600 | −130.06 | 161.59 | 5.6407 | 2.8832 | 0.3966 |
| 700 | −180.64 | 186.57 | 6.0875 | 2.9119 | 0.4005 |
| 800 | −234.81 | 211.75 | 6.4776 | 2.9314 | 0.4032 |
| 900 | −292.15 | 237.07 | 6.8237 | 2.9451 | 0.4051 |
| 1000 | −352.31 | 262.50 | 7.1346 | 2.9551 | 0.4065 |

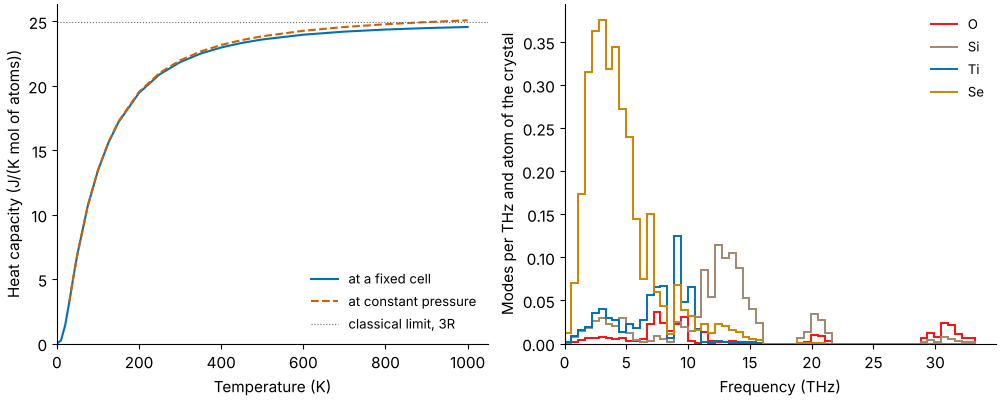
The lattice's heat capacity in S4 (left), and the density of the phonons from which it comes, divided among the elements by their shares of each mode's kinetic energy (right).

#### Stiffness

The cell was strained by ±0.6% in each of the six Voigt directions, with shears as engineering strains, and its atoms were relaxed each time. x, y and z are the Cartesian axes in which the conventional cell's unit vectors are a = (−1.000, 0.000, 0.000), b = (0.000, 1.000, 0.000), c = (0.433, 0.000, −0.902). Stresses are in GPa, and positive in tension.

| Strain | xx | yy | zz | yz | xz | xy | Energy (meV/atom) | Largest shift (Å) |
| --- | --- | --- | --- | --- | --- | --- | --- | --- |
| +xx | 0.270 | 0.052 | 0.109 | 0.000 | −0.059 | 0.000 | 0.122 | 0.030 |
| −xx | −0.288 | −0.056 | −0.116 | 0.000 | 0.058 | 0.000 | 0.128 | 0.029 |
| +yy | 0.053 | 0.749 | 0.061 | 0.000 | −0.015 | 0.000 | 0.333 | 0.008 |
| −yy | −0.054 | −0.778 | −0.062 | 0.000 | 0.015 | 0.000 | 0.342 | 0.008 |
| +zz | 0.109 | 0.058 | 0.189 | 0.000 | −0.043 | 0.000 | 0.087 | 0.025 |
| −zz | −0.116 | −0.065 | −0.210 | 0.000 | 0.047 | 0.000 | 0.091 | 0.024 |
| +yz | −0.001 | 0.000 | −0.002 | 0.052 | 0.001 | −0.022 | 0.023 | 0.031 |
| −yz | −0.001 | 0.000 | −0.002 | −0.052 | 0.001 | 0.022 | 0.023 | 0.031 |
| +xz | −0.060 | −0.016 | −0.047 | 0.000 | 0.102 | 0.000 | 0.045 | 0.023 |
| −xz | 0.056 | 0.014 | 0.043 | 0.000 | −0.101 | 0.000 | 0.047 | 0.023 |
| +xy | 0.000 | 0.001 | 0.000 | −0.023 | 0.000 | 0.064 | 0.031 | 0.018 |
| −xy | 0.000 | 0.001 | 0.000 | 0.022 | 0.000 | −0.064 | 0.031 | 0.020 |

Each column of the stiffness is the difference between two such stresses over 0.012. So C₁₁ = (0.270 − (−0.288))/0.012 = 46.5 GPa. Making the matrix symmetric and giving it the relaxed structure's symmetry changes no entry by more than 0.1 GPa.

| C (GPa) | xx | yy | zz | yz | xz | xy |
| --- | --- | --- | --- | --- | --- | --- |
| xx | 46.5 | 8.9 | 18.8 | 0.0 | −9.7 | 0.0 |
| yy | 8.9 | 127.3 | 10.3 | 0.0 | −2.5 | 0.0 |
| zz | 18.8 | 10.3 | 33.3 | 0.0 | −7.5 | 0.0 |
| yz | 0.0 | 0.0 | 0.0 | 8.7 | 0.0 | −3.7 |
| xz | −9.7 | −2.5 | −7.5 | 0.0 | 16.9 | 0.0 |
| xy | 0.0 | 0.0 | 0.0 | −3.7 | 0.0 | 10.6 |

Its least eigenvalue is 5.8 GPa, so it resists every strain. Its inverse is the compliance S, and one over the sum of S's upper left nine entries is the static bulk modulus under even pressure, 22.4 GPa.

#### Grüneisen parameters

The force constants were calculated again in each of the twelve strained cells. A mode with eigenvector e and angular frequency ω then has γᵢ = −⟨e|∂D/∂εᵢ|e⟩/(2ω²) = −∂ln ω/∂εᵢ, where D is the dynamical matrix, and its volume parameter is the mean of γ along x, y and z. The optical modes at Γ are these. Each tensor is given the relaxed structure's symmetry, since a supercell can have less. Modes within 0.005 THz share their mean. No separate long-range electric term is added to the phonons, so the splitting of longitudinal from transverse optical modes is missing at Γ and rough near it.

| Mode | THz | Mostly | γ xx | γ yy | γ zz | γ volume |
| --- | --- | --- | --- | --- | --- | --- |
| 4 | 0.46 | Se 79% | 2.51 | −0.93 | 1.27 | 0.95 |
| 5 | 0.65 | Se 79% | 1.57 | 1.28 | 4.54 | 2.47 |
| 6 | 0.72 | Se 77% | 2.85 | 1.24 | 3.47 | 2.52 |
| 7 | 0.81 | Se 81% | 3.18 | 1.55 | 3.75 | 2.83 |
| 8 | 0.89 | Se 79% | 0.29 | −0.66 | 1.42 | 0.35 |
| 9 | 0.94 | Se 80% | 0.83 | 2.17 | 8.74 | 3.91 |
| 10 | 0.97 | Se 77% | 0.98 | −0.25 | 0.51 | 0.41 |
| 11 | 0.99 | Se 82% | 2.60 | 2.20 | 6.14 | 3.65 |
| 12 | 1.10 | Se 77% | 2.89 | 1.39 | 3.90 | 2.73 |
| 13 | 1.13 | Se 87% | 0.80 | −0.49 | 1.51 | 0.61 |
| 14 | 1.25 | Se 79% | 4.04 | 1.48 | 2.69 | 2.74 |
| 15 | 1.40 | Se 85% | 3.43 | 1.08 | 2.73 | 2.42 |
| 16 | 1.46 | Se 85% | 0.51 | −0.22 | 0.92 | 0.40 |
| 17 | 1.48 | Se 83% | 3.32 | 0.94 | 3.40 | 2.55 |
| 18 | 1.53 | Se 86% | 0.54 | −0.57 | 0.83 | 0.27 |
| 19 | 1.55 | Se 85% | 2.76 | 0.30 | 3.09 | 2.05 |
| 20 | 1.59 | Se 84% | 3.43 | 0.34 | 2.49 | 2.09 |
| 21 | 1.63 | Se 84% | 0.38 | −0.16 | 0.92 | 0.38 |
| 22 | 1.65 | Se 85% | 1.96 | 0.96 | 2.63 | 1.85 |
| 23 | 1.81 | Se 86% | 0.16 | −0.13 | 0.31 | 0.11 |
| 24 | 1.84 | Se 83% | 2.21 | 0.37 | 1.91 | 1.50 |
| 25 | 1.85 | Se 84% | 0.16 | 0.10 | 0.49 | 0.25 |
| 26 | 1.98 | Se 83% | 3.11 | 0.82 | 1.96 | 1.96 |
| 27 | 2.12 | Se 89% | 2.33 | 0.41 | 1.30 | 1.35 |
| 28 | 2.19 | Se 83% | 0.51 | −0.38 | 0.64 | 0.26 |
| 29 | 2.26 | Se 88% | 1.58 | 0.34 | 1.86 | 1.26 |
| 30 | 2.31 | Se 90% | 1.67 | 0.44 | 1.11 | 1.07 |
| 31 | 2.36 | Se 85% | 0.60 | 0.08 | 0.86 | 0.51 |
| 32 | 2.41 | Se 89% | 0.41 | −0.41 | 0.37 | 0.13 |
| 33 | 2.47 | Se 86% | 2.02 | 0.49 | 1.64 | 1.38 |
| 34 | 2.48 | Se 87% | 1.98 | 0.24 | 1.43 | 1.22 |
| 35 | 2.55 | Se 80% | 1.72 | 0.05 | 1.06 | 0.94 |
| 36 | 2.58 | Se 83% | 0.54 | −0.13 | 0.41 | 0.28 |
| 37 | 2.59 | Se 83% | 0.48 | −0.27 | 0.28 | 0.16 |
| 38 | 2.61 | Se 83% | 1.69 | 0.39 | 1.05 | 1.04 |
| 39 | 2.69 | Se 83% | 1.89 | 0.23 | 1.31 | 1.14 |
| 40 | 2.76 | Se 79% | 0.05 | −0.16 | 0.19 | 0.03 |
| 41 | 2.77 | Se 84% | 1.76 | −0.11 | 0.54 | 0.73 |
| 42 | 2.86 | Se 88% | 2.06 | 0.16 | 1.23 | 1.15 |
| 43 | 2.94 | Se 79% | 0.13 | −0.07 | 0.26 | 0.11 |
| 44 | 2.99 | Se 89% | 1.22 | −0.10 | 0.65 | 0.59 |
| 45 | 3.02 | Se 86% | 0.18 | −0.29 | 0.01 | −0.03 |
| 46 | 3.03 | Se 77% | 0.21 | 0.22 | 0.35 | 0.26 |
| 47 | 3.08 | Se 89% | 0.85 | 0.24 | 0.66 | 0.58 |
| 48 | 3.14 | Se 82% | 0.03 | −0.08 | 0.32 | 0.09 |
| 49 | 3.15 | Se 81% | 0.34 | −0.82 | 0.99 | 0.17 |
| 50 | 3.16 | Se 87% | 0.57 | 0.35 | 0.59 | 0.51 |
| 51 | 3.27 | Se 88% | 0.59 | 0.49 | 0.52 | 0.53 |
| 52 | 3.32 | Se 79% | 0.64 | −0.68 | 1.37 | 0.44 |
| 53 | 3.33 | Se 85% | 0.64 | −0.22 | 1.52 | 0.64 |
| 54 | 3.52 | Se 82% | 0.63 | 0.25 | 0.33 | 0.40 |
| 55 | 3.80 | Se 90% | 0.86 | 0.09 | 0.44 | 0.46 |
| 56 | 3.87 | Se 86% | −0.02 | 0.20 | 0.68 | 0.29 |
| 57 | 3.91 | Se 93% | 0.62 | −0.04 | 0.47 | 0.35 |
| 58 | 3.95 | Se 89% | 0.70 | 0.15 | 0.42 | 0.42 |
| 59 | 3.96 | Se 89% | 0.22 | 0.05 | 0.20 | 0.15 |
| 60 | 3.99 | Se 87% | 1.04 | 0.30 | 0.57 | 0.63 |
| 61 | 4.14 | Se 93% | 0.26 | 0.31 | 0.55 | 0.37 |
| 62 | 4.16 | Se 88% | 0.86 | 0.20 | 0.51 | 0.52 |
| 63 | 4.26 | Se 84% | 0.85 | 0.23 | 0.47 | 0.51 |
| 64 | 4.43 | Se 86% | 0.79 | 0.30 | 0.31 | 0.47 |
| 65 | 4.50 | Se 85% | 0.68 | 0.41 | 0.16 | 0.42 |
| 66 | 4.68 | Se 85% | 0.45 | 0.47 | 0.24 | 0.39 |
| 67 | 4.76 | Se 87% | 0.23 | 0.20 | 0.07 | 0.17 |
| 68 | 4.82 | Se 84% | 0.20 | 0.27 | 0.15 | 0.21 |
| 69 | 4.95 | Se 74% | 0.49 | 0.53 | 0.31 | 0.44 |
| 70 | 5.14 | Se 91% | 0.57 | 0.48 | 0.38 | 0.48 |
| 71 | 5.23 | Ti 57% | 0.03 | −1.58 | 1.05 | −0.17 |
| 72 | 5.24 | Se 93% | 0.35 | −0.35 | 0.86 | 0.29 |
| 73 | 5.24 | Ti 56% | 0.35 | −0.35 | 0.86 | 0.29 |
| 74 | 5.27 | Se 93% | 0.44 | 0.82 | 0.80 | 0.69 |
| 75 | 5.53 | Ti 66% | 0.57 | −1.32 | 1.58 | 0.28 |
| 76 | 5.63 | Ti 63% | −0.05 | −1.35 | 0.79 | −0.20 |
| 77 | 5.77 | Se 95% | 0.26 | 0.75 | 0.27 | 0.43 |
| 78 | 5.80 | Se 93% | 0.35 | 0.73 | 0.51 | 0.53 |
| 79 | 5.86 | Se 94% | 0.44 | 0.79 | 0.37 | 0.53 |
| 80 | 5.92 | Ti 67% | 0.29 | −1.60 | 0.43 | −0.29 |
| 81 | 6.00 | Se 90% | 0.25 | 0.65 | 0.17 | 0.36 |
| 82 | 6.03 | Se 93% | 0.42 | 0.71 | 0.29 | 0.47 |
| 83 | 6.04 | Ti 69% | 0.04 | −1.41 | 0.91 | −0.15 |
| 84 | 6.45 | Se 84% | 0.48 | 0.60 | 0.40 | 0.49 |
| 85 | 6.58 | O 91% | −0.24 | −0.59 | 0.28 | −0.18 |
| 86 | 6.84 | Se 96% | 0.40 | 0.74 | 0.22 | 0.46 |
| 87 | 7.01 | Se 97% | 0.22 | 0.70 | 0.20 | 0.37 |
| 88 | 7.06 | Se 92% | 0.20 | 0.71 | 0.30 | 0.40 |
| 89 | 7.07 | O 86% | −0.20 | −0.50 | 0.17 | −0.18 |
| 90 | 7.24 | Ti 46% | 0.57 | 0.16 | 0.39 | 0.38 |
| 91 | 7.46 | Se 53% | 0.46 | 0.24 | 0.41 | 0.37 |
| 92 | 7.51 | O 83% | 0.03 | −0.29 | 0.10 | −0.05 |
| 93 | 7.74 | Ti 66% | 1.09 | −0.26 | 0.29 | 0.37 |
| 94 | 7.89 | Se 47% | 0.24 | 0.35 | 0.10 | 0.23 |
| 95 | 9.04 | Ti 67% | 0.38 | 0.65 | 0.12 | 0.38 |
| 96 | 9.06 | Ti 30% | 0.30 | 0.67 | 0.22 | 0.40 |
| 97 | 9.11 | Ti 41% | 0.28 | 0.53 | 0.13 | 0.31 |
| 98 | 9.29 | Ti 46% | 0.33 | 0.73 | 0.22 | 0.42 |
| 99 | 9.39 | Ti 53% | 0.36 | 0.90 | 0.14 | 0.46 |
| 100 | 9.52 | Ti 73% | 0.14 | 1.30 | 0.25 | 0.56 |
| 101 | 9.62 | Ti 57% | 0.31 | 0.82 | 0.13 | 0.42 |
| 102 | 9.63 | Ti 69% | 0.17 | 1.16 | 0.18 | 0.50 |
| 103 | 9.77 | O 44% | 0.30 | 1.00 | 0.12 | 0.48 |
| 104 | 10.09 | O 41% | 0.43 | 0.82 | 0.20 | 0.48 |
| 105 | 10.23 | Si 76% | −0.17 | 1.62 | 0.04 | 0.50 |
| 106 | 10.41 | Si 76% | 0.00 | 1.61 | 0.01 | 0.54 |
| 107 | 10.54 | Si 76% | 0.04 | 1.76 | 0.10 | 0.63 |
| 108 | 10.55 | Si 76% | −0.01 | 1.66 | 0.27 | 0.64 |
| 109 | 10.67 | Ti 69% | 0.51 | 0.33 | 0.14 | 0.33 |
| 110 | 10.69 | Ti 68% | 0.44 | 0.34 | 0.13 | 0.30 |
| 111 | 10.72 | Ti 70% | 0.24 | 0.49 | 0.21 | 0.31 |
| 112 | 10.97 | Si 77% | −0.08 | 1.61 | 0.09 | 0.54 |
| 113 | 11.08 | Si 78% | −0.01 | 1.58 | 0.24 | 0.60 |
| 114 | 11.20 | Si 77% | 0.04 | 1.53 | 0.19 | 0.59 |
| 115 | 11.20 | Si 76% | 0.04 | 1.53 | 0.19 | 0.59 |
| 116 | 11.79 | Si 78% | 0.10 | 1.50 | 0.23 | 0.61 |
| 117 | 12.14 | Si 50% | 0.57 | 0.55 | 0.18 | 0.43 |
| 118 | 12.34 | Si 78% | 0.49 | 0.33 | 0.25 | 0.36 |
| 119 | 13.09 | Si 77% | 0.41 | −0.03 | 0.27 | 0.22 |
| 120 | 13.26 | Si 80% | 0.26 | 0.10 | 0.13 | 0.16 |
| 121 | 13.84 | Si 80% | 0.47 | 0.13 | 0.25 | 0.28 |
| 122 | 14.43 | Si 82% | 0.19 | 0.73 | 0.14 | 0.35 |
| 123 | 14.45 | Si 85% | 0.34 | 0.53 | 0.15 | 0.34 |
| 124 | 15.00 | Si 85% | 0.05 | 0.76 | 0.10 | 0.30 |
| 125 | 15.30 | Si 83% | 0.17 | 0.69 | 0.06 | 0.31 |
| 126 | 15.62 | Si 82% | 0.25 | 0.63 | 0.11 | 0.33 |
| 127 | 15.75 | Si 84% | 0.20 | 0.70 | 0.18 | 0.36 |
| 128 | 15.80 | Si 84% | 0.17 | 0.74 | 0.20 | 0.37 |
| 129 | 15.97 | Si 84% | 0.21 | 0.64 | 0.14 | 0.33 |
| 130 | 20.48 | Si 85% | 0.46 | 0.45 | 0.20 | 0.37 |
| 131 | 20.71 | Si 74% | 0.32 | 0.21 | 0.20 | 0.24 |
| 132 | 21.39 | Si 77% | 0.63 | 0.23 | 0.30 | 0.39 |
| 133 | 30.61 | O 76% | −0.29 | 0.02 | −0.21 | −0.16 |
| 134 | 31.61 | O 76% | −0.15 | −0.02 | −0.08 | −0.08 |
| 135 | 33.25 | O 79% | −0.17 | −0.01 | −0.23 | −0.14 |

Over the whole mesh, with the branches numbered by frequency at each wave vector:

| Branch | Range (THz) | Mean γ | Its standard deviation | Heat capacity at 300 K (k) | Mostly |
| --- | --- | --- | --- | --- | --- |
| 1 | 0.15 to 1.69 | 1.20 | 0.64 | 0.997 | Se 84% |
| 2 | 0.17 to 1.78 | 1.05 | 0.64 | 0.996 | Se 84% |
| 3 | 0.39 to 1.84 | 1.15 | 0.75 | 0.996 | Se 84% |
| 4 | 0.50 to 1.88 | 1.25 | 0.85 | 0.995 | Se 84% |
| 5 | 0.54 to 2.14 | 1.32 | 0.82 | 0.995 | Se 86% |
| 6 | 0.68 to 2.15 | 1.47 | 0.72 | 0.994 | Se 86% |
| 7 | 0.74 to 2.16 | 1.30 | 0.72 | 0.994 | Se 87% |
| 8 | 0.83 to 2.29 | 1.34 | 0.62 | 0.994 | Se 86% |
| 9 | 0.89 to 2.34 | 1.08 | 0.59 | 0.993 | Se 87% |
| 10 | 0.93 to 2.41 | 1.15 | 0.63 | 0.993 | Se 85% |
| 11 | 1.02 to 2.44 | 1.17 | 0.55 | 0.992 | Se 87% |
| 12 | 1.06 to 2.58 | 1.28 | 0.71 | 0.992 | Se 85% |
| 13 | 1.18 to 2.62 | 1.10 | 0.40 | 0.992 | Se 84% |
| 14 | 1.19 to 2.67 | 1.07 | 0.48 | 0.991 | Se 84% |
| 15 | 1.26 to 2.73 | 1.20 | 0.71 | 0.990 | Se 84% |
| 16 | 1.42 to 2.77 | 0.92 | 0.37 | 0.990 | Se 84% |
| 17 | 1.49 to 2.79 | 0.94 | 0.35 | 0.989 | Se 83% |
| 18 | 1.52 to 2.81 | 0.88 | 0.26 | 0.989 | Se 82% |
| 19 | 1.55 to 2.86 | 0.85 | 0.36 | 0.988 | Se 84% |
| 20 | 1.58 to 2.91 | 0.94 | 0.37 | 0.988 | Se 85% |
| 21 | 1.66 to 2.92 | 0.90 | 0.27 | 0.988 | Se 85% |
| 22 | 1.69 to 2.93 | 0.92 | 0.35 | 0.987 | Se 84% |
| 23 | 1.82 to 3.01 | 0.84 | 0.22 | 0.986 | Se 83% |
| 24 | 1.85 to 3.05 | 0.74 | 0.22 | 0.986 | Se 83% |
| 25 | 1.87 to 3.08 | 0.68 | 0.20 | 0.986 | Se 82% |
| 26 | 1.95 to 3.12 | 0.80 | 0.30 | 0.985 | Se 84% |
| 27 | 2.03 to 3.16 | 0.68 | 0.33 | 0.984 | Se 83% |
| 28 | 2.21 to 3.24 | 0.61 | 0.20 | 0.984 | Se 83% |
| 29 | 2.24 to 3.25 | 0.79 | 0.21 | 0.983 | Se 84% |
| 30 | 2.30 to 3.30 | 0.77 | 0.24 | 0.983 | Se 86% |
| 31 | 2.37 to 3.42 | 0.73 | 0.15 | 0.982 | Se 83% |
| 32 | 2.39 to 3.47 | 0.69 | 0.18 | 0.981 | Se 83% |
| 33 | 2.43 to 3.51 | 0.72 | 0.12 | 0.980 | Se 82% |
| 34 | 2.46 to 3.54 | 0.76 | 0.15 | 0.980 | Se 82% |
| 35 | 2.54 to 3.56 | 0.80 | 0.13 | 0.980 | Se 81% |
| 36 | 2.59 to 3.59 | 0.78 | 0.18 | 0.979 | Se 82% |
| 37 | 2.61 to 3.63 | 0.59 | 0.17 | 0.978 | Se 84% |
| 38 | 2.62 to 3.67 | 0.65 | 0.14 | 0.978 | Se 84% |
| 39 | 2.64 to 3.72 | 0.73 | 0.18 | 0.977 | Se 84% |
| 40 | 2.76 to 3.78 | 0.57 | 0.10 | 0.976 | Se 87% |
| 41 | 2.80 to 3.84 | 0.64 | 0.16 | 0.975 | Se 85% |
| 42 | 2.82 to 3.86 | 0.69 | 0.15 | 0.974 | Se 86% |
| 43 | 2.96 to 3.91 | 0.57 | 0.18 | 0.973 | Se 84% |
| 44 | 2.99 to 3.99 | 0.63 | 0.13 | 0.972 | Se 84% |
| 45 | 3.03 to 4.01 | 0.60 | 0.22 | 0.972 | Se 83% |
| 46 | 3.05 to 4.04 | 0.67 | 0.24 | 0.971 | Se 83% |
| 47 | 3.07 to 4.10 | 0.68 | 0.19 | 0.971 | Se 85% |
| 48 | 3.15 to 4.11 | 0.65 | 0.20 | 0.970 | Se 84% |
| 49 | 3.17 to 4.15 | 0.69 | 0.23 | 0.969 | Se 88% |
| 50 | 3.18 to 4.22 | 0.63 | 0.18 | 0.968 | Se 87% |
| 51 | 3.26 to 4.23 | 0.67 | 0.14 | 0.967 | Se 86% |
| 52 | 3.35 to 4.29 | 0.69 | 0.19 | 0.967 | Se 85% |
| 53 | 3.36 to 4.36 | 0.64 | 0.11 | 0.966 | Se 87% |
| 54 | 3.52 to 4.44 | 0.63 | 0.12 | 0.965 | Se 86% |
| 55 | 3.79 to 4.49 | 0.50 | 0.12 | 0.963 | Se 87% |
| 56 | 3.84 to 4.59 | 0.43 | 0.11 | 0.962 | Se 87% |
| 57 | 3.88 to 4.61 | 0.53 | 0.13 | 0.961 | Se 87% |
| 58 | 3.93 to 4.68 | 0.40 | 0.09 | 0.960 | Se 82% |
| 59 | 3.96 to 4.83 | 0.42 | 0.06 | 0.958 | Se 85% |
| 60 | 4.01 to 4.84 | 0.47 | 0.09 | 0.958 | Se 87% |
| 61 | 4.12 to 4.88 | 0.52 | 0.11 | 0.957 | Se 88% |
| 62 | 4.18 to 4.90 | 0.48 | 0.09 | 0.956 | Se 87% |
| 63 | 4.25 to 4.98 | 0.45 | 0.09 | 0.955 | Se 85% |
| 64 | 4.41 to 5.04 | 0.52 | 0.10 | 0.953 | Se 83% |
| 65 | 4.47 to 5.09 | 0.56 | 0.14 | 0.952 | Se 86% |
| 66 | 4.56 to 5.13 | 0.48 | 0.13 | 0.951 | Se 87% |
| 67 | 4.69 to 5.24 | 0.39 | 0.15 | 0.949 | Se 87% |
| 68 | 4.76 to 5.28 | 0.47 | 0.19 | 0.948 | Se 88% |
| 69 | 4.84 to 5.29 | 0.43 | 0.07 | 0.946 | Se 83% |
| 70 | 5.10 to 5.35 | 0.45 | 0.12 | 0.944 | Se 89% |
| 71 | 5.12 to 5.43 | 0.46 | 0.17 | 0.943 | Se 88% |
| 72 | 5.16 to 5.56 | 0.42 | 0.19 | 0.941 | Se 87% |
| 73 | 5.26 to 5.72 | 0.43 | 0.18 | 0.937 | Se 86% |
| 74 | 5.27 to 5.73 | 0.50 | 0.21 | 0.937 | Se 83% |
| 75 | 5.54 to 5.81 | 0.53 | 0.13 | 0.935 | Se 85% |
| 76 | 5.72 to 6.24 | 0.35 | 0.08 | 0.928 | Se 82% |
| 77 | 5.78 to 6.31 | 0.45 | 0.04 | 0.927 | Se 89% |
| 78 | 5.84 to 6.47 | 0.57 | 0.13 | 0.922 | Se 69% |
| 79 | 5.87 to 6.72 | 0.49 | 0.08 | 0.915 | Se 78% |
| 80 | 5.99 to 6.85 | 0.51 | 0.09 | 0.913 | Se 78% |
| 81 | 6.01 to 6.94 | 0.49 | 0.08 | 0.911 | Se 79% |
| 82 | 6.05 to 6.95 | 0.39 | 0.22 | 0.908 | Se 63% |
| 83 | 6.19 to 7.03 | 0.33 | 0.26 | 0.907 | Se 56% |
| 84 | 6.45 to 7.17 | 0.52 | 0.17 | 0.903 | Se 52% |
| 85 | 6.59 to 7.43 | 0.36 | 0.34 | 0.899 | Se 40% |
| 86 | 6.80 to 7.52 | 0.50 | 0.11 | 0.895 | Se 48% |
| 87 | 6.95 to 7.58 | 0.42 | 0.18 | 0.893 | Se 51% |
| 88 | 7.02 to 7.71 | 0.46 | 0.13 | 0.890 | Ti 46% |
| 89 | 7.08 to 7.76 | 0.21 | 0.27 | 0.887 | O 43% |
| 90 | 7.24 to 7.85 | 0.35 | 0.16 | 0.884 | Ti 39% |
| 91 | 7.46 to 7.94 | 0.41 | 0.09 | 0.880 | Ti 63% |
| 92 | 7.52 to 8.04 | 0.31 | 0.18 | 0.878 | Ti 46% |
| 93 | 7.74 to 8.13 | 0.30 | 0.15 | 0.875 | O 34% |
| 94 | 7.89 to 8.53 | 0.25 | 0.05 | 0.867 | O 41% |
| 95 | 8.78 to 9.06 | 0.46 | 0.05 | 0.846 | Ti 30% |
| 96 | 8.88 to 9.12 | 0.41 | 0.05 | 0.845 | Ti 37% |
| 97 | 8.89 to 9.18 | 0.45 | 0.12 | 0.843 | Ti 58% |
| 98 | 8.90 to 9.30 | 0.44 | 0.09 | 0.840 | Ti 60% |
| 99 | 9.01 to 9.42 | 0.48 | 0.04 | 0.838 | Ti 52% |
| 100 | 9.19 to 9.52 | 0.55 | 0.05 | 0.834 | Ti 73% |
| 101 | 9.34 to 9.60 | 0.46 | 0.07 | 0.830 | Ti 60% |
| 102 | 9.39 to 9.66 | 0.47 | 0.09 | 0.828 | Ti 47% |
| 103 | 9.52 to 9.79 | 0.52 | 0.04 | 0.824 | O 31% |
| 104 | 9.74 to 10.09 | 0.51 | 0.02 | 0.816 | O 41% |
| 105 | 10.22 to 10.46 | 0.22 | 0.14 | 0.801 | Ti 54% |
| 106 | 10.24 to 10.55 | 0.21 | 0.14 | 0.800 | Ti 58% |
| 107 | 10.29 to 10.61 | 0.30 | 0.11 | 0.798 | Ti 60% |
| 108 | 10.57 to 11.31 | 0.57 | 0.05 | 0.775 | Si 61% |
| 109 | 10.66 to 11.37 | 0.53 | 0.12 | 0.773 | Si 60% |
| 110 | 10.69 to 12.07 | 0.51 | 0.08 | 0.760 | Si 66% |
| 111 | 10.72 to 12.35 | 0.52 | 0.07 | 0.755 | Si 68% |
| 112 | 11.00 to 12.42 | 0.52 | 0.02 | 0.750 | Si 77% |
| 113 | 11.11 to 12.50 | 0.48 | 0.07 | 0.742 | Si 81% |
| 114 | 11.22 to 12.60 | 0.47 | 0.07 | 0.739 | Si 78% |
| 115 | 11.24 to 12.66 | 0.47 | 0.06 | 0.735 | Si 79% |
| 116 | 11.77 to 12.76 | 0.44 | 0.10 | 0.730 | Si 78% |
| 117 | 12.19 to 12.93 | 0.39 | 0.06 | 0.723 | Si 77% |
| 118 | 12.34 to 13.07 | 0.34 | 0.11 | 0.711 | Si 79% |
| 119 | 13.01 to 13.16 | 0.30 | 0.08 | 0.703 | Si 79% |
| 120 | 13.14 to 13.46 | 0.34 | 0.12 | 0.697 | Si 80% |
| 121 | 13.39 to 13.90 | 0.30 | 0.03 | 0.684 | Si 81% |
| 122 | 13.43 to 14.43 | 0.37 | 0.02 | 0.678 | Si 84% |
| 123 | 13.47 to 14.48 | 0.38 | 0.05 | 0.675 | Si 85% |
| 124 | 13.68 to 14.99 | 0.36 | 0.04 | 0.665 | Si 85% |
| 125 | 13.80 to 15.36 | 0.37 | 0.03 | 0.658 | Si 84% |
| 126 | 13.94 to 15.70 | 0.36 | 0.03 | 0.648 | Si 84% |
| 127 | 14.04 to 15.76 | 0.40 | 0.06 | 0.643 | Si 85% |
| 128 | 14.25 to 15.80 | 0.38 | 0.03 | 0.639 | Si 85% |
| 129 | 14.65 to 15.94 | 0.34 | 0.01 | 0.626 | Si 85% |
| 130 | 19.29 to 20.47 | 0.38 | 0.00 | 0.460 | Si 84% |
| 131 | 20.00 to 20.73 | 0.22 | 0.02 | 0.443 | Si 73% |
| 132 | 20.76 to 21.38 | 0.35 | 0.02 | 0.420 | Si 77% |
| 133 | 29.32 to 30.76 | −0.13 | 0.02 | 0.196 | O 77% |
| 134 | 30.65 to 31.82 | −0.04 | 0.02 | 0.174 | O 76% |
| 135 | 31.14 to 33.24 | −0.10 | 0.02 | 0.160 | O 81% |

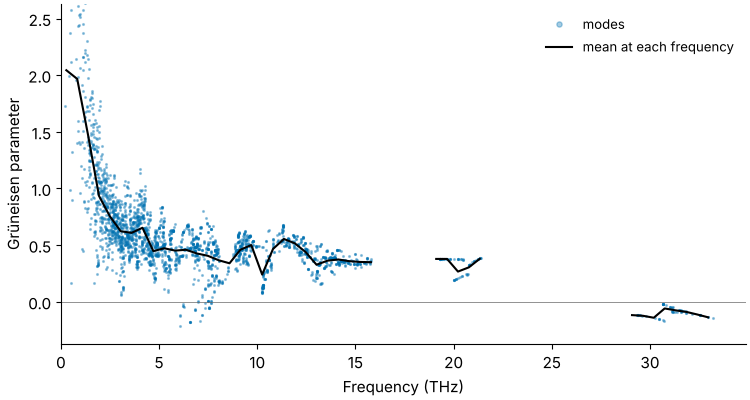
The volume Grüneisen parameters of 2,500 modes of S4 picked at random from the mesh, of which 16 lie outside the plot. A positive one softens as the crystal swells. Modes with a negative one hold 1.3% of the heat capacity at 300 K.

#### Expansion to first order

Warming at a fixed cell builds up a thermal pressure, positive in compression, whose slope with temperature is Σ c·γᵢ/V over the modes, where c is a mode's heat capacity. Letting the cell yield turns that into α = S·Σ c·γ/V. At 300 K, Cv = 2.6273 k per atom and V = 23.416 Å³ per atom, so Cv/V = 1.5491 MPa/K.

| Direction | γ, weighted by heat capacity | Thermal pressure's slope (MPa/K) | α (10⁻⁶/K) |
| --- | --- | --- | --- |
| xx | 0.619 | 0.959 | 13.48 |
| yy | 0.711 | 1.101 | 6.48 |
| zz | 0.535 | 0.828 | 15.83 |
| yz | 0.000 | 0.000 | 0.00 |
| xz | −0.144 | −0.223 | 2.49 |
| xy | 0.000 | 0.000 | 0.00 |

The first three add up to a volume coefficient of 35.8×10⁻⁶/K, and the shears are engineering strains. The tensor's principal values are 6.5, 12.9, 16.4×10⁻⁶/K. Zero-point motion alone swells the static cell by 0.37% in volume. The heat capacity at constant pressure adds T·V·α·C·α, which is 0.0166 k per atom at 300 K.

| T (K) | γ = αBV/Cv | α along a (10⁻⁶/K) | along b | along c | α volume | Volume over the static one (%) | Cp (J/(K mol of atoms)) |
| --- | --- | --- | --- | --- | --- | --- | --- |
| 30 | 1.168 | 4.37 | 0.15 | 5.29 | 11.81 | 0.382 | 3.199 |
| 40 | 0.973 | 6.13 | 0.62 | 6.96 | 15.79 | 0.396 | 5.132 |
| 50 | 0.863 | 7.46 | 1.16 | 8.23 | 18.94 | 0.413 | 6.946 |
| 75 | 0.723 | 9.57 | 2.39 | 10.35 | 24.38 | 0.468 | 10.676 |
| 100 | 0.654 | 10.77 | 3.38 | 11.63 | 27.78 | 0.534 | 13.463 |
| 125 | 0.611 | 11.55 | 4.16 | 12.46 | 30.07 | 0.606 | 15.592 |
| 150 | 0.583 | 12.09 | 4.77 | 13.03 | 31.71 | 0.683 | 17.239 |
| 200 | 0.549 | 12.79 | 5.62 | 13.75 | 33.80 | 0.848 | 19.537 |
| 250 | 0.530 | 13.21 | 6.14 | 14.16 | 35.03 | 1.020 | 21.001 |
| 300 | 0.518 | 13.48 | 6.48 | 14.42 | 35.79 | 1.197 | 21.982 |
| 350 | 0.510 | 13.65 | 6.70 | 14.59 | 36.28 | 1.377 | 22.671 |
| 400 | 0.504 | 13.77 | 6.86 | 14.70 | 36.62 | 1.560 | 23.175 |
| 450 | 0.500 | 13.86 | 6.97 | 14.78 | 36.86 | 1.743 | 23.555 |
| 500 | 0.496 | 13.92 | 7.05 | 14.84 | 37.03 | 1.928 | 23.850 |
| 600 | 0.492 | 14.01 | 7.16 | 14.91 | 37.26 | 2.300 | 24.276 |
| 700 | 0.489 | 14.06 | 7.23 | 14.96 | 37.40 | 2.673 | 24.568 |
| 800 | 0.486 | 14.09 | 7.27 | 14.99 | 37.49 | 3.048 | 24.784 |
| 900 | 0.485 | 14.12 | 7.31 | 15.01 | 37.56 | 3.423 | 24.951 |
| 1000 | 0.484 | 14.13 | 7.33 | 15.03 | 37.60 | 3.799 | 25.087 |

Under 30 K the mesh is too coarse for the few modes that count.

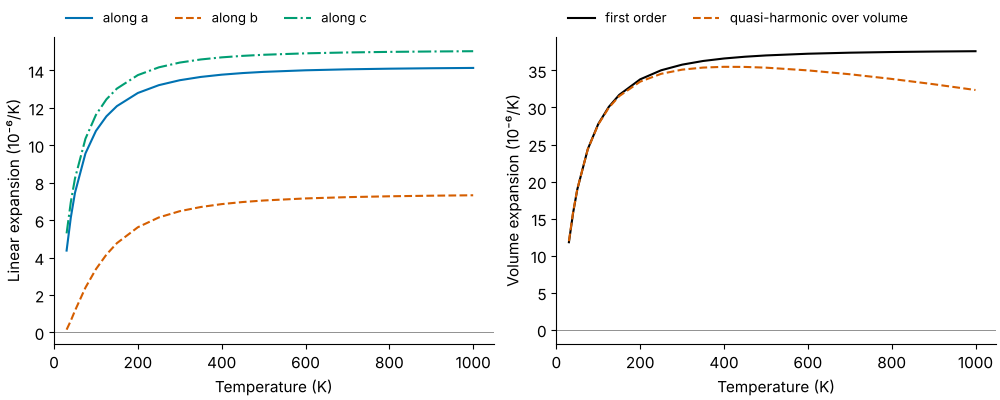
The coefficients of thermal expansion of S4, along the conventional cell's axes to first order (left) and of its volume (right). The quasi-harmonic curve ends where its least free energy leaves the volumes in the fit, or at 1,000 K.

#### The quasi-harmonic approximation over volume

At each of these volumes the cell's shape and the atoms were relaxed in the static potential, and the phonons were calculated again. Energies are in meV per atom, the static one being measured from the static minimum.

| Change (%) | Volume (Å³/atom) | Static energy | Static pressure (GPa) | Lowest mode (THz) | Mean (THz) | Phonons' free energy at 0 K | 300 K | 600 K | 900 K | In the fit |
| --- | --- | --- | --- | --- | --- | --- | --- | --- | --- | --- |
| −3.5 | 22.596 | 2.30 | 0.962 | 0.17 | 7.095 | 44.01 | −5.09 | −127.12 | −287.79 | yes |
| −2.0 | 22.948 | 0.71 | 0.505 | 0.16 | 7.057 | 43.78 | −5.78 | −128.44 | −289.75 | yes |
| −1.0 | 23.182 | 0.17 | 0.238 | 0.15 | 7.034 | 43.64 | −6.23 | −129.30 | −291.02 | yes |
| 0.0 | 23.416 | 0.00 | 0.000 | 0.15 | 7.014 | 43.51 | −6.62 | −130.06 | −292.15 | yes |
| 1.0 | 23.650 | 0.16 | −0.211 | 0.14 | 6.995 | 43.39 | −7.01 | −130.81 | −293.27 | yes |
| 2.0 | 23.884 | 0.60 | −0.395 | 0.13 | 6.979 | 43.29 | −7.37 | −131.49 | −294.28 | yes |
| 3.5 | 24.236 | 1.73 | −0.623 | 0.11 | 6.958 | 43.16 | −7.85 | −132.42 | −295.67 | yes |
| 5.0 | 24.587 | 3.30 | −0.798 | 0.08 | 6.940 | 43.05 | −8.26 | −133.21 | −296.84 | yes |
| 7.0 | 25.055 | 5.88 | −0.953 | 0.04 | 6.924 | 42.96 | −8.70 | −134.07 | −298.12 | no |
| 9.5 | 25.640 | 9.44 | −0.954 | 0.10i | 6.922 | 42.94 | −8.81 | −134.27 | −298.41 | no |

Modes that are imaginary or under 0.1 THz are left out of the sums, and take their entropy with them. So the fit uses the longest run of volumes round the static one in which a real lowest mode keeps a third of its frequency, the share that is left out changes by under 0.05%, the cell relaxed, and the results lie on smooth curves.

The static energy is fitted by a third-order Birch–Murnaghan curve, which gives the calculated pressures within 0.01 GPa, and the phonons' free energy by a parabola, which misses it at 300 K by at most 0.009 meV per atom. Their sum F is least at the equilibrium volume. There B = V·∂²F/∂V², α = (∂s/∂V)/B with s the entropy, and Cp = Cv + T·V·B·α².

| T (K) | Volume (Å³/atom) | B (GPa) | α volume (10⁻⁶/K) | The same to first order | Cp (J/(K mol of atoms)) |
| --- | --- | --- | --- | --- | --- |
| 0 | 23.5010 | 22.2 | 0.0 | 0.0 | 0.000 |
| 50 | 23.5120 | 22.1 | 19.0 | 18.9 | 6.964 |
| 75 | 23.5249 | 22.0 | 24.4 | 24.4 | 10.693 |
| 100 | 23.5403 | 21.9 | 27.7 | 27.8 | 13.479 |
| 125 | 23.5572 | 21.8 | 30.0 | 30.1 | 15.606 |
| 150 | 23.5752 | 21.7 | 31.5 | 31.7 | 17.250 |
| 200 | 23.6140 | 21.5 | 33.5 | 33.8 | 19.541 |
| 250 | 23.6543 | 21.3 | 34.5 | 35.0 | 20.997 |
| 300 | 23.6951 | 21.2 | 35.1 | 35.8 | 21.969 |
| 350 | 23.7369 | 21.0 | 35.4 | 36.3 | 22.648 |
| 400 | 23.7792 | 20.8 | 35.5 | 36.6 | 23.141 |
| 450 | 23.8215 | 20.7 | 35.5 | 36.9 | 23.510 |
| 500 | 23.8638 | 20.6 | 35.4 | 37.0 | 23.794 |
| 600 | 23.9478 | 20.3 | 35.0 | 37.3 | 24.195 |
| 700 | 24.0314 | 20.1 | 34.5 | 37.4 | 24.459 |
| 800 | 24.1135 | 20.0 | 33.9 | 37.5 | 24.643 |
| 900 | 24.1946 | 19.8 | 33.1 | 37.6 | 24.776 |
| 1000 | 24.2738 | 19.7 | 32.4 | 37.6 | 24.875 |

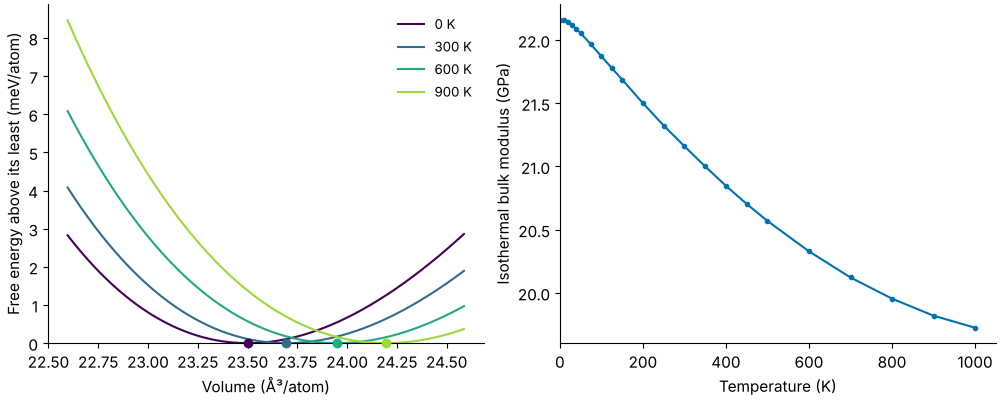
The fitted quasi-harmonic free energy of S4 against volume, each curve measured from its own lowest value, with a dot on each minimum that lies inside the range (left). The bulk modulus is the curvature at the minimum (right).

#### Error bars

The first-order calculation was repeated with a supercell of 720 atoms, a mesh of 16×4×2 and strains of ±1.0%. Its lowest mode is 0.21 THz. At 300 K the two runs give the following.

| Run | α along a (10⁻⁶/K) | along b | along c | α volume | γ = αBV/Cv | Static B (GPa) | Cp (J/(K mol of atoms)) | Entropy (J/(K mol of atoms)) |
| --- | --- | --- | --- | --- | --- | --- | --- | --- |
| Main | 13.48 | 6.48 | 14.42 | 35.79 | 0.52 | 22.42 | 21.98 | 30.90 |
| Repeated | 13.52 | 6.59 | 14.65 | 36.06 | 0.52 | 22.45 | 21.99 | 30.90 |

The fit over volume was repeated without an outer volume.

| Fit | B (GPa) | α volume (10⁻⁶/K) |
| --- | --- | --- |
| All volumes | 21.16 | 35.11 |
| Without the smallest | 21.28 | 35.03 |
| Without the largest | 21.19 | 35.30 |

The potential was tested against r²SCAN+rVV10 in a cell of 45 atoms of S4, at rest and with every atom moved at random by about 0.06 Å along each axis, one way and then the opposite way. The part of the forces that changes sign is harmonic, and the part that keeps its sign is anharmonic.

| Part | DFT's rms force (eV/Å) | The potential's over DFT's, by least squares | Rms miss |
| --- | --- | --- | --- |
| Harmonic | 0.8539 | 1.01 | 3% |
| Anharmonic | 0.1608 | 1.01 | 4% |

Scaling each set of constants to match DFT gives a further row. The expansion goes as the cubic constants over the square of the harmonic ones, γ as their plain ratio, B as the harmonic ones, and the entropy as −1.5R times their logarithm.

| Value | Source | Arithmetic | Change |
| --- | --- | --- | --- |
| Volume expansion, first order (10⁻⁶/K) | supercell, mesh and strain | 36.06 − 35.79 | 0.27 |
| Volume expansion, first order (10⁻⁶/K) | the two theories | 35.11 − 35.79 | −0.68 |
| Volume expansion, first order (10⁻⁶/K) | the overall force ratio to DFT | 35.79 × (1.01²/1.01 − 1) | 0.36 |
| Volume expansion, quasi-harmonic over volume (10⁻⁶/K) | the two theories | 35.79 − 35.11 | 0.68 |
| Volume expansion, quasi-harmonic over volume (10⁻⁶/K) | the fit's range | 35.30 − 35.11 | 0.19 |
| Volume expansion, quasi-harmonic over volume (10⁻⁶/K) | the overall force ratio to DFT | 35.11 × (1.01²/1.01 − 1) | 0.35 |
| Grüneisen parameter, αBV/Cv | supercell, mesh and strain | 0.52 − 0.52 | 0.00 |
| Grüneisen parameter, αBV/Cv | the two theories | −0.68 × 0.0145, which is BV/Cv in 10⁶ K | −0.01 |
| Grüneisen parameter, αBV/Cv | the overall force ratio to DFT | 0.52 × (1.01/1.01 − 1) | 0.00 |
| Cp (J/(K mol of atoms)) | supercell, mesh and strain | 21.99 − 21.98 | 0.01 |
| Cp (J/(K mol of atoms)) | the expansion's bar | 2 × 0.82/35.79 × 0.14, which is Cp − Cv | 0.01 |
| Vibrational entropy (J/(K mol of atoms)) | supercell, mesh and strain | 30.90 − 30.90 | 0.00 |
| Vibrational entropy (J/(K mol of atoms)) | the overall force ratio to DFT | 1.5R × ln 1.01 | 0.12 |
| Static bulk modulus (GPa) | supercell, mesh and strain | 22.45 − 22.42 | 0.03 |
| Static bulk modulus (GPa) | the overall force ratio to DFT | 22.42 × (1/1.01 − 1) | −0.22 |
| Bulk modulus, quasi-harmonic over volume (GPa) | the fit's range | 21.28 − 21.16 | 0.12 |
| Bulk modulus, quasi-harmonic over volume (GPa) | the overall force ratio to DFT | 21.16 × (1/1.01 − 1) | −0.21 |

A value's bar is the root of the sum of the squares of its changes, and at least one in the last place that is printed.

### The polymorph's values

| At 300 K | Value | Error bar | The bar covers |
| --- | --- | --- | --- |
| Volume expansion, first order (10⁻⁶/K) | 35.8 | ±0.8 | supercell, mesh and strain; the two theories; the overall force ratio to DFT |
| Volume expansion, quasi-harmonic over volume (10⁻⁶/K) | 35.1 | ±0.8 | the two theories; the fit's range; the overall force ratio to DFT |
| Grüneisen parameter, αBV/Cv | 0.52 | ±0.01 | supercell, mesh and strain; the two theories; the overall force ratio to DFT |
| Cp (J/(K mol of atoms)) | 21.98 | ±0.01 | supercell, mesh and strain; the expansion's bar |
| Vibrational entropy (J/(K mol of atoms)) | 30.90 | ±0.12 | supercell, mesh and strain; the overall force ratio to DFT |
| Static bulk modulus (GPa) | 22.4 | ±0.2 | supercell, mesh and strain; the overall force ratio to DFT |
| Bulk modulus, quasi-harmonic over volume (GPa) | 21.2 | ±0.2 | the fit's range; the overall force ratio to DFT |
| Cp (J/(g K)) | 0.364 | ±0.001 | supercell, mesh and strain; the expansion's bar |
| Debye temperature of the hot limit, from the mean square frequency (K) | 559 | not calculated | nothing |

The linear expansion of S4 at 300 K, to first order and in 10⁻⁶/K, is:

| Run | Along a | Along b | Along c | Least principal value | Middle | Greatest |
| --- | --- | --- | --- | --- | --- | --- |
| Main | 13.5 | 6.5 | 14.4 | 6.5 | 12.9 | 16.4 |
| Repeated with other settings | 13.5 | 6.6 | 14.7 | 6.6 | 13.1 | 16.4 |

No bar covers anharmonicity beyond the quasi-harmonic level or the functional's error. The test against DFT enters only as overall ratios of the forces in a fixed cell, and strains nothing, so the potential's error can be far over these bars, most of all in the bulk modulus. No separate long-range electric term is added to the phonons, so the splitting of longitudinal from transverse optical modes is missing at Γ and rough near it. Values above room temperature assume that the phase survives.

## Inelastic neutron scattering of polymorph S4

The phonons here are calculated in the learned interatomic potential that was used for the structure search.

A neutron that creates a phonon loses that phonon's energy, so the scattering at each momentum transfer Q maps the spectrum. For one mode of angular frequency ω and eigenvector e, the strength is |Σ b·exp(−Q·U·Q/2)·(Q·e)/√m|²·(n + 1)·ħ/(2ω). Σ runs over the primitive cell's N atoms, b is the natural element's coherent scattering length in pymatgen's table, U the atom's mean square displacement, m its mass and n the mode's occupation. The dynamical matrix is taken at Q with the atoms' positions in its phases, so e already holds the phase factor through which the atoms interfere. S(Q, E) is the sum of the strengths in an energy bin, averaged over the directions of Q, and divided by N and by the bin's width. Modes under 0.1 THz are left out.

### Polymorph S4

The phonons are the learned potential's, from a supercell of 1935 atoms. In each of 40 shells of Q, 0.25 1/Å thick, 100 vectors were drawn at random. The table gives S(Q, E) in thousandths of fm² per meV and atom, averaged over ranges of Q in 1/Å. Empty rows are skipped. Below the optical modes the scattering comes from few of the vectors, and is the least sure. Warming fills the low modes, but its thermal factor also weakens every one-phonon line, so the warm spectrum can lie under the cold one at high energies.

| Energy (meV) | 20 K, Q 0 to 2 | 20 K, Q 2 to 4 | 20 K, Q 4 to 6 | 20 K, Q 6 to 8 | 20 K, Q 8 to 10 | 300 K, Q 2 to 10 |
| --- | --- | --- | --- | --- | --- | --- |
| 0.0 to 2.6 | 1.8 | 17.9 | 62.6 | 95.1 | 121.7 | 428.3 |
| 2.6 to 5.2 | 3.5 | 39.5 | 86.5 | 172.5 | 243.7 | 479.1 |
| 5.2 to 7.8 | 5.8 | 53.8 | 136.7 | 235.1 | 378.8 | 448.7 |
| 7.8 to 10.4 | 6.7 | 49.6 | 129.0 | 227.8 | 368.7 | 337.0 |
| 10.4 to 13.0 | 7.0 | 48.0 | 122.8 | 225.9 | 344.5 | 277.3 |
| 13.0 to 15.6 | 4.1 | 30.0 | 78.7 | 141.3 | 223.1 | 155.3 |
| 15.6 to 18.2 | 4.2 | 29.8 | 75.8 | 139.9 | 220.1 | 137.6 |
| 18.2 to 20.8 | 2.6 | 20.5 | 51.1 | 99.0 | 158.8 | 87.4 |
| 20.8 to 23.4 | 2.1 | 14.1 | 39.6 | 72.9 | 115.8 | 59.9 |
| 23.4 to 26.0 | 0.9 | 6.5 | 17.8 | 31.8 | 47.7 | 24.1 |
| 26.0 to 28.6 | 1.0 | 7.5 | 19.9 | 34.7 | 53.9 | 24.4 |
| 28.6 to 31.2 | 1.0 | 7.2 | 19.5 | 32.9 | 48.0 | 21.6 |
| 31.2 to 33.8 | 1.0 | 6.7 | 18.6 | 32.3 | 47.8 | 20.1 |
| 33.8 to 36.4 | 0.4 | 1.4 | 3.6 | 7.0 | 9.4 | 3.6 |
| 36.4 to 39.0 | 0.7 | 5.9 | 16.1 | 27.4 | 42.2 | 16.9 |
| 39.0 to 41.6 | 0.7 | 3.8 | 10.6 | 18.5 | 27.3 | 10.7 |
| 41.6 to 44.2 | 0.3 | 2.2 | 5.7 | 9.3 | 14.8 | 5.9 |
| 44.2 to 46.8 | 0.4 | 1.8 | 5.3 | 9.6 | 14.1 | 5.6 |
| 46.8 to 49.4 | 0.4 | 1.9 | 5.9 | 10.3 | 14.9 | 5.9 |
| 49.4 to 52.0 | 0.5 | 2.3 | 7.3 | 12.9 | 19.3 | 7.5 |
| 52.0 to 54.6 | 0.5 | 1.9 | 6.0 | 11.1 | 16.4 | 6.1 |
| 54.6 to 57.2 | 0.4 | 1.9 | 5.9 | 11.3 | 15.9 | 6.0 |
| 57.2 to 59.8 | 0.3 | 1.7 | 5.0 | 9.4 | 13.7 | 5.0 |
| 59.8 to 62.4 | 0.2 | 0.9 | 2.8 | 5.2 | 7.3 | 2.7 |
| 62.4 to 65.0 | 0.1 | 0.6 | 1.8 | 3.1 | 4.2 | 1.6 |
| 65.0 to 67.6 | 0.0 | 0.2 | 0.5 | 0.8 | 1.0 | 0.4 |
| 78.0 to 80.6 | 0.0 | 0.2 | 0.5 | 1.1 | 1.4 | 0.5 |
| 80.6 to 83.2 | 0.1 | 0.5 | 1.0 | 2.1 | 2.9 | 1.0 |
| 83.2 to 85.8 | 0.1 | 0.6 | 1.4 | 2.8 | 3.6 | 1.3 |
| 85.8 to 88.4 | 0.1 | 0.6 | 1.3 | 2.6 | 3.6 | 1.2 |
| 88.4 to 91.0 | 0.0 | 0.1 | 0.1 | 0.2 | 0.2 | 0.1 |
| 119.6 to 122.2 | 0.1 | 0.4 | 0.7 | 1.7 | 2.2 | 0.7 |
| 122.2 to 124.8 | 0.0 | 0.3 | 0.6 | 1.2 | 1.8 | 0.5 |
| 124.8 to 127.4 | 0.1 | 0.6 | 1.0 | 2.2 | 2.8 | 1.0 |
| 127.4 to 130.0 | 0.1 | 0.7 | 1.3 | 3.2 | 4.1 | 1.3 |
| 130.0 to 132.6 | 0.1 | 0.4 | 0.7 | 1.5 | 2.0 | 0.7 |
| 132.6 to 135.2 | 0.0 | 0.1 | 0.2 | 0.5 | 0.8 | 0.2 |
| 135.2 to 137.8 | 0.0 | 0.2 | 0.3 | 0.8 | 0.8 | 0.3 |

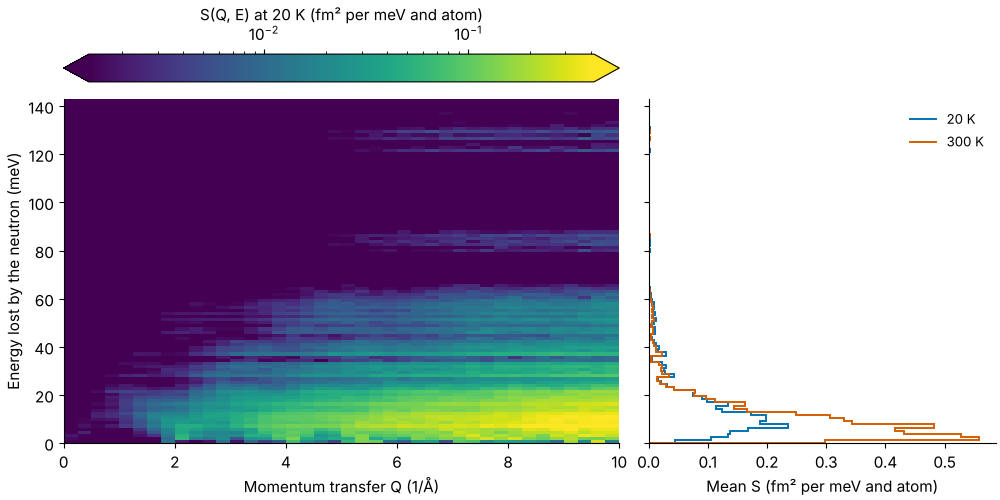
The coherent one-phonon scattering by a powder of S4 at 20 K (left, on a logarithmic scale), and its mean over Q from 2 to 10 1/Å at two temperatures (right). The speckle comes from sampling 100 vectors in each shell of Q.

These are the peaks of the mean spectrum at 20 K. A peak is a bin, 1.30 meV wide, that stands over three combined standard errors above the dip between it and any higher one. The search starts after the first bin that lies wholly above 0.1 THz, and at most the ten highest are listed.

| Energy (meV) | THz | S (fm² per meV and atom) | Standard error of S over ten batches of directions |
| --- | --- | --- | --- |
| 7.1 | 1.73 | 0.2346 | ±0.0032 |
| 9.7 | 2.36 | 0.1987 | ±0.0017 |
| 16.2 | 3.93 | 0.1345 | ±0.0016 |
| 27.9 | 6.76 | 0.0422 | ±0.0006 |
| 31.8 | 7.70 | 0.0297 | ±0.0004 |
| 37.0 | 8.96 | 0.0295 | ±0.0006 |
| 46.1 | 11.16 | 0.0108 | ±0.0002 |
| 51.3 | 12.41 | 0.0124 | ±0.0003 |
| 53.9 | 13.04 | 0.0104 | ±0.0002 |
| 56.5 | 13.67 | 0.0097 | ±0.0002 |

### Limits

The bars cover the sampling alone. Incoherent scattering, absorption, scattering by several phonons and the modes' widths are left out, as is which Q and E an instrument can reach. No separate long-range electric term is added to the phonons, so the splitting of longitudinal from transverse optical modes is missing at Γ and rough near it.

## Powder patterns and thermal motion of polymorph S4

DFT here is VASP in r²SCAN+rVV10.

The phonons here are calculated in the learned interatomic potential that was used for the structure search.

A powder pattern is how a laboratory would recognise the phase. The lines' places follow from the cell by Bragg's law, λ = 2d sin θ, and their strengths from the structure factor F = Σ f·exp(−2π² g·U·g)·exp(2πi g·r), summed over the atoms. Here g is the reciprocal vector of length 1/d, r an atom's place, U its tensor of mean square displacements, and f its scattering strength. For X-rays f starts at the atomic number and falls with sin θ/λ, and for neutrons it's a fixed length, which doesn't grow with the atomic number. Both come from standard tables for neutral, natural atoms. The wavelength is set to λ = 1.5406 Å (copper Kα₁) throughout.

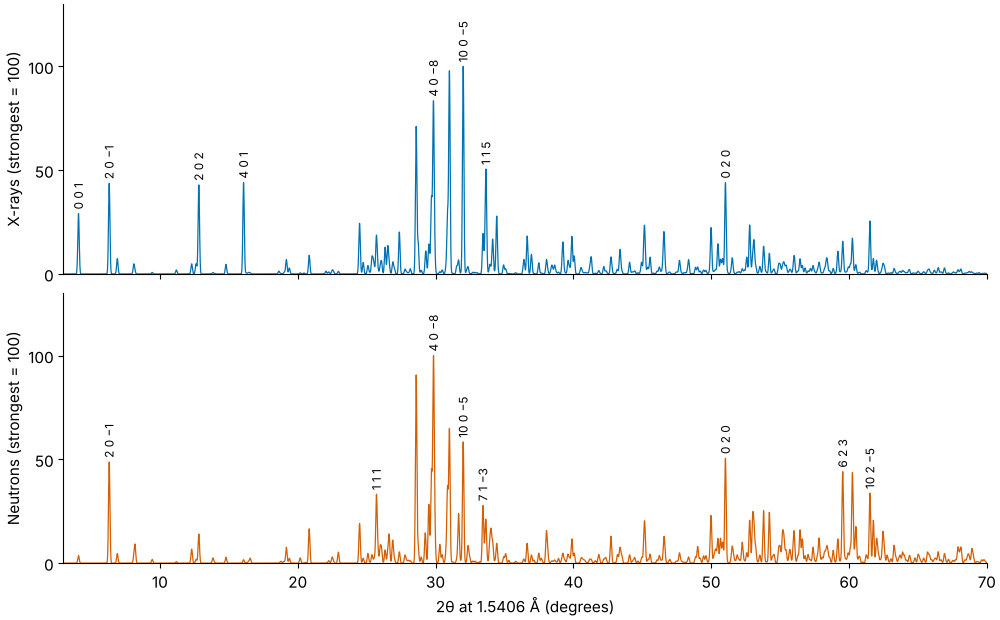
The calculated powder pattern of S4, for X-rays (top) and neutrons (bottom). Lines are given a full width of 0.12°, and some strong peaks are labelled, in the conventional cell of S4, by the reflection that adds the most at their top.

### Polymorph S4

DFT's static cell, in Cm, has a = 28.245, b = 3.567 and c = 23.822 Å, with α = 90.0°, β = 115.7° and γ = 90.0°. The thermal strain comes from the learned potential's phonons in twelve strained cells. To first order it is the elastic compliance times Σ E·γ/V, where E is a mode's energy with its zero-point part, γ its Grüneisen tensor and V the volume. At 300 K that gives 0.45%, 0.25% and 0.47% along a, b and c. The cell then has a = 28.372, b = 3.576 and c = 23.935 Å, with α = 90.0°, β = 115.7° and γ = 90.0°, which is 1.2% larger in volume. The fractional coordinates are left as DFT's.

#### Thermal motion

An atom of mass m has U = Σ E·e·e*/(m·ω²), averaged over the mesh's wave vectors and summed over the branches, where E is a mode's energy with its zero-point part and e the atom's part of its eigenvector. These come from the learned potential's harmonic phonons, on a mesh of 20×6×4. A finite mesh misses a little of the longest waves' motion. At 300 K the distinct sites have the following, in Å², with B = 8π²U for the mean.

| Element and Wyckoff letter | x | y | z | Least U | Middle | Greatest | Mean U | B |
| --- | --- | --- | --- | --- | --- | --- | --- | --- |
| O a | 0.4297 | 0.5000 | 0.4995 | 0.0116 | 0.0134 | 0.0207 | 0.0152 | 1.20 |
| O a | 0.6037 | 0.0000 | 0.8344 | 0.0114 | 0.0180 | 0.0218 | 0.0171 | 1.35 |
| O a | 0.5091 | 0.0000 | 0.8280 | 0.0088 | 0.0174 | 0.0218 | 0.0160 | 1.26 |
| Si a | 0.2097 | 0.0000 | 0.1102 | 0.0084 | 0.0109 | 0.0131 | 0.0108 | 0.85 |
| Si a | 0.1655 | 0.0000 | 0.2368 | 0.0081 | 0.0105 | 0.0155 | 0.0114 | 0.90 |
| Si a | 0.3755 | 0.5000 | 0.4354 | 0.0085 | 0.0094 | 0.0127 | 0.0102 | 0.81 |
| Si a | 0.4940 | 0.5000 | 0.5195 | 0.0087 | 0.0108 | 0.0119 | 0.0104 | 0.82 |
| Si a | 0.3361 | 0.5000 | 0.5627 | 0.0084 | 0.0107 | 0.0144 | 0.0112 | 0.88 |
| Si a | 0.5421 | 0.0000 | 0.7860 | 0.0082 | 0.0088 | 0.0135 | 0.0102 | 0.80 |
| Si a | 0.6656 | 0.0000 | 0.8456 | 0.0085 | 0.0105 | 0.0137 | 0.0109 | 0.86 |
| Si a | 0.9475 | 0.5000 | 0.9899 | 0.0094 | 0.0096 | 0.0167 | 0.0119 | 0.94 |
| Si a | 0.5190 | 0.0000 | 0.9006 | 0.0084 | 0.0094 | 0.0140 | 0.0106 | 0.84 |
| Ti a | 0.3693 | 0.0000 | 0.1857 | 0.0103 | 0.0104 | 0.0144 | 0.0117 | 0.92 |
| Ti a | 0.4066 | 0.5000 | 0.0863 | 0.0087 | 0.0104 | 0.0163 | 0.0118 | 0.93 |
| Ti a | 0.6246 | 0.0000 | 0.3365 | 0.0087 | 0.0092 | 0.0165 | 0.0115 | 0.90 |
| Ti a | 0.5899 | 0.5000 | 0.4385 | 0.0094 | 0.0094 | 0.0138 | 0.0109 | 0.86 |
| Ti a | 0.7912 | 0.5000 | 0.6588 | 0.0091 | 0.0098 | 0.0177 | 0.0122 | 0.96 |
| Ti a | 0.7542 | 0.0000 | 0.7576 | 0.0096 | 0.0103 | 0.0164 | 0.0121 | 0.96 |
| Se a | 0.3264 | 0.5000 | 0.0938 | 0.0099 | 0.0117 | 0.0132 | 0.0116 | 0.92 |
| Se a | 0.5447 | 0.0000 | 0.3436 | 0.0100 | 0.0108 | 0.0136 | 0.0115 | 0.91 |
| Se a | 0.5885 | 0.5000 | 0.2449 | 0.0103 | 0.0114 | 0.0138 | 0.0118 | 0.94 |
| Se a | 0.1938 | 0.5000 | 0.0423 | 0.0087 | 0.0107 | 0.0163 | 0.0119 | 0.94 |
| Se a | 0.4092 | 0.5000 | 0.2608 | 0.0107 | 0.0115 | 0.0234 | 0.0152 | 1.20 |
| Se a | 0.4543 | 0.0000 | 0.1618 | 0.0108 | 0.0120 | 0.0132 | 0.0120 | 0.95 |
| Se a | 0.4946 | 0.5000 | 0.0520 | 0.0102 | 0.0132 | 0.0149 | 0.0128 | 1.01 |
| Se a | 0.2151 | 0.5000 | 0.2957 | 0.0087 | 0.0132 | 0.0200 | 0.0140 | 1.10 |
| Se a | 0.2844 | 0.0000 | 0.1975 | 0.0123 | 0.0132 | 0.0185 | 0.0147 | 1.16 |
| Se a | 0.1385 | 0.0000 | 0.1338 | 0.0107 | 0.0140 | 0.0168 | 0.0138 | 1.09 |
| Se a | 0.4978 | 0.5000 | 0.4273 | 0.0093 | 0.0134 | 0.0178 | 0.0135 | 1.07 |
| Se a | 0.7102 | 0.5000 | 0.6637 | 0.0106 | 0.0111 | 0.0145 | 0.0121 | 0.95 |
| Se a | 0.7582 | 0.0000 | 0.5686 | 0.0100 | 0.0106 | 0.0135 | 0.0114 | 0.90 |
| Se a | 0.3658 | 0.0000 | 0.3706 | 0.0086 | 0.0097 | 0.0231 | 0.0138 | 1.09 |
| Se a | 0.5313 | 0.0000 | 0.5850 | 0.0088 | 0.0113 | 0.0236 | 0.0146 | 1.15 |
| Se a | 0.6247 | 0.0000 | 0.5142 | 0.0105 | 0.0125 | 0.0194 | 0.0141 | 1.12 |
| Se a | 0.6729 | 0.5000 | 0.4121 | 0.0094 | 0.0110 | 0.0138 | 0.0114 | 0.90 |
| Se a | 0.3869 | 0.0000 | 0.6195 | 0.0086 | 0.0131 | 0.0280 | 0.0166 | 1.31 |
| Se a | 0.3056 | 0.5000 | 0.4589 | 0.0097 | 0.0138 | 0.0161 | 0.0132 | 1.04 |
| Se a | 0.6624 | 0.0000 | 0.7497 | 0.0111 | 0.0159 | 0.0185 | 0.0151 | 1.20 |
| Se a | 0.8694 | 0.5000 | 0.9940 | 0.0107 | 0.0124 | 0.0130 | 0.0121 | 0.95 |
| Se a | 0.9344 | 0.5000 | 0.8897 | 0.0103 | 0.0125 | 0.0147 | 0.0125 | 0.99 |
| Se a | 0.5182 | 0.5000 | 0.7194 | 0.0080 | 0.0114 | 0.0306 | 0.0167 | 1.32 |
| Se a | 0.7068 | 0.5000 | 0.9096 | 0.0089 | 0.0130 | 0.0212 | 0.0143 | 1.13 |
| Se a | 0.7922 | 0.5000 | 0.8324 | 0.0119 | 0.0122 | 0.0231 | 0.0157 | 1.24 |
| Se a | 0.8398 | 0.0000 | 0.7340 | 0.0105 | 0.0130 | 0.0142 | 0.0126 | 0.99 |
| Se a | 0.5698 | 0.5000 | 0.9540 | 0.0087 | 0.0130 | 0.0224 | 0.0147 | 1.16 |

| T (K) | Mean U of O | Mean U of Si | Mean U of Ti | Mean U of Se |
| --- | --- | --- | --- | --- |
| 0 | 0.0040 | 0.0023 | 0.0022 | 0.0021 |
| 100 | 0.0068 | 0.0045 | 0.0045 | 0.0049 |
| 200 | 0.0113 | 0.0076 | 0.0080 | 0.0091 |
| 300 | 0.0161 | 0.0108 | 0.0117 | 0.0135 |
| 400 | 0.0210 | 0.0142 | 0.0154 | 0.0179 |
| 600 | 0.0311 | 0.0210 | 0.0230 | 0.0267 |
| 900 | 0.0463 | 0.0313 | 0.0344 | 0.0400 |

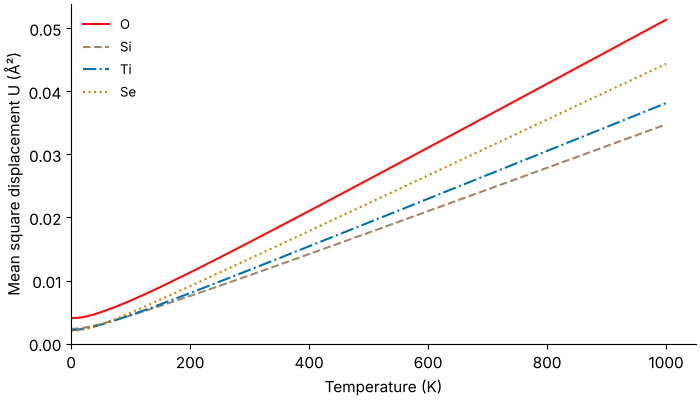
The harmonic mean square displacement along one direction in S4, averaged over directions and over each element's atoms. What remains at 0 K is zero-point motion.

#### The strongest X-ray line, worked through

For 10 0 −5, d = 2.7941 Å, so 2θ = 32.01° and sin θ/λ = 0.1789 per Å. Each element's sum is over its atoms in the calculated cell of 45, and holds their phases and thermal factors.

| Element | f (electrons) | Sum, real part | Imaginary part |
| --- | --- | --- | --- |
| O | 5.98 | 1.867 | −1.946 |
| Si | 10.10 | −7.387 | −0.600 |
| Ti | 16.70 | −2.414 | −4.637 |
| Se | 27.86 | −0.904 | −20.761 |

Adding f times each sum gives |F| = 685.7 electrons. The line's strength is |F|² times the number of equivalent reflections, 2, times the Lorentz and polarisation factor (1 + cos²2θ)/(sin²θ·cos θ) = 23.5. Neutrons have the same form without the factor 1 + cos²2θ.

#### Lines

From 2θ = 3.1° to 70°, 343 distinct reflections reach 1% of the strongest for X-rays or for neutrons. These are the 150 strongest. Reflections that overlap are listed apart.

| h k l | d (Å) | 2θ (°) | Equivalents | X-ray F (electrons) | X-ray strength (strongest = 100) | Neutron F (fm) | Neutron strength (strongest = 100) |
| --- | --- | --- | --- | --- | --- | --- | --- |
| 0 0 1 | 21.5650 | 4.09 | 2 | 45.4 | 29.1 | 5.4 | 4.0 |
| 2 0 −1 | 13.9706 | 6.32 | 2 | 85.9 | 43.7 | 30.6 | 53.9 |
| 2 0 0 | 12.7817 | 6.91 | 2 | 38.6 | 7.4 | 10.3 | 5.1 |
| 2 0 −2 | 10.8936 | 8.11 | 2 | 36.1 | 4.7 | 9.5 | 3.1 |
| 0 0 2 | 10.7825 | 8.19 | 2 | 15.0 | 0.8 | 16.5 | 9.3 |
| 0 0 3 | 7.1883 | 12.30 | 2 | 56.1 | 4.9 | 22.1 | 7.5 |
| 4 0 −1 | 7.0119 | 12.61 | 2 | 51.2 | 3.9 | 10.2 | 1.5 |
| 2 0 2 | 6.8977 | 12.82 | 2 | 173.7 | 42.9 | 33.2 | 15.5 |
| 2 0 −4 | 5.9831 | 14.79 | 2 | 66.0 | 4.6 | 17.3 | 3.2 |
| 4 0 1 | 5.5107 | 16.07 | 2 | 221.3 | 44.0 | 14.2 | 1.8 |
| 4 0 −5 | 4.6243 | 19.18 | 2 | 105.0 | 6.9 | 36.3 | 8.4 |
| 6 0 0 | 4.2606 | 20.83 | 2 | 130.8 | 9.0 | 58.1 | 18.3 |
| 6 0 1 | 3.8725 | 22.95 | 2 | 53.9 | 1.3 | 36.2 | 5.9 |
| 2 0 5 | 3.6365 | 24.46 | 2 | 127.9 | 6.2 | 31.1 | 3.8 |
| 6 0 −6 | 3.6312 | 24.49 | 2 | 227.1 | 19.4 | 67.3 | 18.0 |
| 0 0 6 | 3.5942 | 24.75 | 2 | 122.6 | 5.5 | 25.8 | 2.6 |
| 8 0 −3 | 3.5463 | 25.09 | 2 | 103.1 | 3.8 | 36.6 | 5.1 |
| 8 0 −2 | 3.5060 | 25.38 | 2 | 146.8 | 7.5 | 34.3 | 4.4 |
| 8 0 −4 | 3.4927 | 25.48 | 2 | 131.1 | 5.9 | 16.6 | 1.0 |
| 1 1 1 | 3.4619 | 25.71 | 4 | 164.4 | 18.3 | 70.1 | 35.5 |
| 4 0 4 | 3.4489 | 25.81 | 2 | 78.8 | 2.1 | 44.5 | 7.1 |
| 1 1 −2 | 3.4266 | 25.98 | 4 | 71.7 | 3.4 | 33.3 | 7.9 |
| 4 0 −7 | 3.4143 | 26.08 | 2 | 132.7 | 5.8 | 45.4 | 7.3 |
| 8 0 −1 | 3.3807 | 26.34 | 2 | 200.3 | 12.9 | 45.2 | 7.0 |
| 8 0 −5 | 3.3570 | 26.53 | 2 | 201.5 | 12.9 | 39.5 | 5.3 |
| 3 1 −1 | 3.3448 | 26.63 | 4 | 82.9 | 4.3 | 38.2 | 9.9 |
| 2 0 −7 | 3.3435 | 26.64 | 2 | 42.7 | 0.6 | 38.6 | 5.0 |
| 3 1 −2 | 3.3129 | 26.89 | 4 | 89.5 | 4.9 | 41.8 | 11.6 |
| 1 1 −3 | 3.2556 | 27.37 | 4 | 161.8 | 15.6 | 12.4 | 1.0 |
| 6 0 −7 | 3.2556 | 27.37 | 2 | 125.3 | 4.7 | 39.7 | 5.1 |
| 3 1 −3 | 3.2084 | 27.78 | 4 | 62.8 | 2.3 | 26.1 | 4.2 |
| 6 0 3 | 3.1193 | 28.59 | 2 | 511.4 | 70.8 | 184.2 | 100.0 |
| 1 1 3 | 3.1040 | 28.74 | 4 | 166.0 | 14.8 | 38.9 | 8.9 |
| 3 1 −4 | 3.0503 | 29.25 | 4 | 76.2 | 3.0 | 53.4 | 16.1 |
| 1 1 −4 | 3.0454 | 29.30 | 4 | 132.4 | 9.0 | 4.6 | 0.1 |
| 5 1 −2 | 3.0247 | 29.51 | 4 | 155.5 | 12.2 | 72.9 | 29.5 |
| 5 1 −1 | 3.0053 | 29.70 | 4 | 266.0 | 35.3 | 92.9 | 47.4 |
| 4 0 −8 | 2.9916 | 29.84 | 2 | 547.8 | 74.2 | 184.2 | 92.3 |
| 5 1 −3 | 2.9856 | 29.90 | 4 | 182.6 | 16.4 | 76.1 | 31.4 |
| 8 0 1 | 2.9791 | 29.97 | 2 | 80.5 | 1.6 | 46.4 | 5.8 |
| 8 0 −7 | 2.9468 | 30.31 | 2 | 66.3 | 1.1 | 61.6 | 10.0 |
| 5 1 0 | 2.9305 | 30.48 | 4 | 64.3 | 2.0 | 29.1 | 4.4 |
| 2 0 −8 | 2.9042 | 30.76 | 2 | 109.5 | 2.8 | 46.0 | 5.4 |
| 5 1 −4 | 2.8944 | 30.87 | 4 | 246.3 | 27.9 | 87.1 | 38.7 |
| 1 1 4 | 2.8818 | 31.01 | 4 | 462.2 | 97.3 | 118.2 | 70.7 |
| 10 0 −4 | 2.8344 | 31.54 | 2 | 130.9 | 3.8 | 27.4 | 1.8 |
| 3 1 3 | 2.8231 | 31.67 | 4 | 114.8 | 5.7 | 60.8 | 18.0 |
| 1 1 −5 | 2.8216 | 31.69 | 4 | 46.3 | 0.9 | 40.0 | 7.8 |
| 10 0 −5 | 2.7941 | 32.01 | 2 | 685.7 | 100.0 | 164.4 | 64.4 |
| 5 1 −5 | 2.7645 | 32.36 | 4 | 85.9 | 3.1 | 43.8 | 9.0 |
| 7 1 −3 | 2.6777 | 33.44 | 4 | 180.3 | 12.6 | 76.5 | 25.7 |
| 7 1 −2 | 2.6752 | 33.47 | 4 | 118.5 | 5.4 | 31.9 | 4.5 |
| 5 1 2 | 2.6652 | 33.60 | 4 | 130.3 | 6.5 | 37.9 | 6.3 |
| 3 1 −6 | 2.6628 | 33.63 | 4 | 191.4 | 14.0 | 43.5 | 8.2 |
| 1 1 5 | 2.6599 | 33.67 | 4 | 305.6 | 35.6 | 53.4 | 12.4 |
| 7 1 −4 | 2.6398 | 33.93 | 4 | 106.6 | 4.3 | 49.1 | 10.3 |
| 6 0 −9 | 2.6327 | 34.03 | 2 | 45.0 | 0.4 | 56.7 | 6.8 |
| 7 1 −1 | 2.6325 | 34.03 | 4 | 65.4 | 1.6 | 46.4 | 9.2 |
| 3 1 4 | 2.6239 | 34.14 | 4 | 212.1 | 16.6 | 50.6 | 10.8 |
| 1 1 −6 | 2.6022 | 34.44 | 4 | 274.7 | 27.4 | 49.9 | 10.4 |
| 7 1 −5 | 2.5663 | 34.93 | 4 | 102.9 | 3.7 | 15.1 | 0.9 |
| 7 1 0 | 2.5552 | 35.09 | 4 | 58.5 | 1.2 | 31.2 | 3.9 |
| 1 1 6 | 2.4502 | 36.65 | 4 | 229.6 | 16.7 | 47.0 | 8.2 |
| 3 1 5 | 2.4302 | 36.96 | 4 | 168.5 | 8.8 | 34.1 | 4.3 |
| 1 1 −7 | 2.3969 | 37.49 | 4 | 113.8 | 3.9 | 25.2 | 2.3 |
| 9 1 −3 | 2.3636 | 38.04 | 4 | 122.2 | 4.4 | 62.4 | 13.5 |
| 9 1 −4 | 2.3578 | 38.14 | 4 | 56.9 | 0.9 | 38.2 | 5.0 |
| 12 0 −6 | 2.3284 | 38.64 | 2 | 168.4 | 4.0 | 29.8 | 1.5 |
| 2 0 −10 | 2.2961 | 39.20 | 2 | 188.0 | 4.8 | 27.4 | 1.2 |
| 9 1 −1 | 2.2934 | 39.25 | 4 | 209.7 | 12.0 | 35.6 | 4.2 |
| 12 0 −7 | 2.2732 | 39.61 | 2 | 214.9 | 6.2 | 46.8 | 3.5 |
| 1 1 7 | 2.2582 | 39.89 | 4 | 261.9 | 18.0 | 63.5 | 12.8 |
| 3 1 6 | 2.2490 | 40.06 | 4 | 182.6 | 8.7 | 40.8 | 5.3 |
| 5 1 5 | 2.1845 | 41.29 | 4 | 179.6 | 7.8 | 25.1 | 1.9 |
| 9 1 1 | 2.1396 | 42.20 | 4 | 123.8 | 3.5 | 26.9 | 2.1 |
| 3 1 −9 | 2.1146 | 42.73 | 4 | 188.5 | 8.0 | 71.2 | 14.3 |
| 11 1 −4 | 2.0920 | 43.21 | 4 | 22.5 | 0.1 | 37.3 | 3.8 |
| 1 1 8 | 2.0855 | 43.35 | 4 | 134.9 | 4.0 | 39.8 | 4.4 |
| 3 1 7 | 2.0834 | 43.40 | 4 | 192.4 | 8.1 | 33.3 | 3.0 |
| 11 1 −2 | 2.0527 | 44.08 | 4 | 162.1 | 5.5 | 40.2 | 4.3 |
| 14 0 −4 | 2.0154 | 44.94 | 2 | 199.1 | 4.0 | 22.1 | 0.6 |
| 11 1 −1 | 2.0073 | 45.13 | 4 | 282.2 | 15.9 | 71.2 | 13.0 |
| 9 1 −9 | 2.0047 | 45.19 | 4 | 247.8 | 12.2 | 74.1 | 14.0 |
| 5 1 −10 | 1.9890 | 45.57 | 4 | 166.6 | 5.4 | 33.4 | 2.8 |
| 3 1 −10 | 1.9620 | 46.23 | 4 | 123.7 | 2.9 | 39.9 | 3.9 |
| 11 1 0 | 1.9487 | 46.57 | 4 | 307.8 | 17.6 | 67.6 | 11.1 |
| 9 1 3 | 1.9463 | 46.63 | 4 | 147.7 | 4.0 | 45.0 | 4.9 |
| 9 1 −10 | 1.9051 | 47.70 | 4 | 191.5 | 6.4 | 47.4 | 5.2 |
| 11 1 1 | 1.8804 | 48.36 | 4 | 198.6 | 6.7 | 37.6 | 3.2 |
| 5 1 −11 | 1.8567 | 49.02 | 4 | 139.9 | 3.2 | 61.9 | 8.5 |
| 13 1 −3 | 1.8419 | 49.44 | 4 | 105.7 | 1.8 | 41.2 | 3.7 |
| 7 1 6 | 1.8359 | 49.62 | 4 | 85.7 | 1.2 | 41.7 | 3.8 |
| 2 0 11 | 1.8229 | 49.99 | 2 | 527.8 | 22.0 | 149.4 | 24.0 |
| 12 0 −12 | 1.8156 | 50.21 | 2 | 102.0 | 0.8 | 57.8 | 3.6 |
| 13 1 −2 | 1.8123 | 50.31 | 4 | 105.0 | 1.7 | 51.2 | 5.6 |
| 9 1 −11 | 1.8063 | 50.49 | 4 | 206.6 | 6.6 | 53.9 | 6.2 |
| 11 1 2 | 1.8061 | 50.49 | 4 | 226.1 | 7.9 | 56.0 | 6.6 |
| 3 1 9 | 1.8000 | 50.67 | 4 | 208.9 | 6.7 | 78.0 | 12.8 |
| 1 1 10 | 1.7946 | 50.84 | 4 | 208.5 | 6.6 | 66.9 | 9.4 |
| 0 2 0 | 1.7882 | 51.03 | 2 | 764.4 | 44.0 | 231.7 | 55.9 |
| 13 1 −1 | 1.7720 | 51.53 | 4 | 211.8 | 6.6 | 59.0 | 7.1 |
| 1 1 −11 | 1.7607 | 51.89 | 4 | 76.4 | 0.8 | 46.1 | 4.3 |
| 13 1 −9 | 1.7492 | 52.26 | 4 | 114.4 | 1.9 | 69.5 | 9.7 |
| 7 1 −12 | 1.7392 | 52.58 | 4 | 216.7 | 6.6 | 49.6 | 4.9 |
| 11 1 −11 | 1.7327 | 52.79 | 4 | 401.8 | 22.5 | 104.4 | 21.5 |
| 7 1 7 | 1.7261 | 53.01 | 4 | 228.8 | 7.2 | 105.8 | 21.9 |
| 13 1 0 | 1.7231 | 53.11 | 4 | 319.2 | 14.0 | 93.4 | 17.0 |
| 12 0 −13 | 1.7195 | 53.23 | 2 | 228.1 | 3.6 | 90.7 | 8.0 |
| 9 1 −12 | 1.7105 | 53.53 | 4 | 161.5 | 3.5 | 46.8 | 4.2 |
| 3 1 −12 | 1.7027 | 53.80 | 4 | 279.6 | 10.4 | 113.7 | 24.7 |
| 16 0 −2 | 1.6904 | 54.22 | 2 | 389.3 | 9.9 | 169.4 | 27.1 |
| 15 1 −6 | 1.6707 | 54.91 | 4 | 168.9 | 3.6 | 59.5 | 6.5 |
| 13 1 1 | 1.6680 | 55.01 | 4 | 159.7 | 3.2 | 52.8 | 5.1 |
| 5 1 9 | 1.6633 | 55.18 | 4 | 166.5 | 3.5 | 89.2 | 14.6 |
| 15 1 −7 | 1.6607 | 55.27 | 4 | 168.1 | 3.5 | 74.4 | 10.1 |
| 9 1 6 | 1.6563 | 55.43 | 4 | 112.7 | 1.6 | 45.5 | 3.8 |
| 6 2 0 | 1.6488 | 55.70 | 4 | 96.0 | 1.1 | 55.4 | 5.5 |
| 15 1 −8 | 1.6412 | 55.98 | 4 | 156.4 | 3.0 | 67.5 | 8.2 |
| 13 1 −11 | 1.6397 | 56.04 | 4 | 236.8 | 6.8 | 73.6 | 9.7 |
| 16 0 −11 | 1.6332 | 56.28 | 2 | 137.1 | 1.1 | 64.5 | 3.7 |
| 14 0 −13 | 1.6289 | 56.44 | 2 | 333.7 | 6.7 | 132.2 | 15.5 |
| 7 1 8 | 1.6245 | 56.61 | 4 | 180.3 | 3.9 | 79.9 | 11.2 |
| 9 1 −13 | 1.6193 | 56.81 | 4 | 156.5 | 2.9 | 47.4 | 3.9 |
| 6 2 −6 | 1.6042 | 57.39 | 4 | 162.0 | 3.0 | 63.4 | 6.9 |
| 3 1 −13 | 1.5932 | 57.83 | 4 | 174.7 | 3.5 | 79.8 | 10.8 |
| 16 0 −12 | 1.5827 | 58.25 | 2 | 171.5 | 1.6 | 66.4 | 3.7 |
| 9 1 7 | 1.5681 | 58.84 | 4 | 118.6 | 1.5 | 50.7 | 4.3 |
| 12 0 6 | 1.5597 | 59.19 | 2 | 445.8 | 10.7 | 120.7 | 12.0 |
| 6 2 3 | 1.5513 | 59.54 | 4 | 378.2 | 15.2 | 170.8 | 47.5 |
| 7 1 −14 | 1.5423 | 59.93 | 4 | 109.8 | 1.3 | 46.7 | 3.5 |
| 4 2 −8 | 1.5349 | 60.25 | 4 | 405.1 | 17.0 | 170.8 | 46.7 |
| 7 1 9 | 1.5312 | 60.41 | 4 | 83.0 | 0.7 | 47.7 | 3.6 |
| 5 1 −14 | 1.5290 | 60.50 | 4 | 161.8 | 2.7 | 86.2 | 11.8 |
| 8 2 −7 | 1.5287 | 60.51 | 4 | 46.1 | 0.2 | 56.0 | 5.0 |
| 10 2 −5 | 1.5061 | 61.52 | 4 | 505.1 | 25.2 | 152.4 | 36.0 |
| 17 1 −8 | 1.5008 | 61.76 | 4 | 268.7 | 7.1 | 114.9 | 20.4 |
| 8 0 −16 | 1.4958 | 61.99 | 2 | 333.2 | 5.4 | 101.1 | 7.8 |
| 3 1 −14 | 1.4952 | 62.02 | 4 | 88.1 | 0.8 | 50.2 | 3.9 |
| 15 1 −12 | 1.4926 | 62.14 | 4 | 30.8 | 0.1 | 50.3 | 3.9 |
| 13 1 4 | 1.4857 | 62.46 | 4 | 159.9 | 2.4 | 71.5 | 7.7 |
| 9 1 8 | 1.4856 | 62.46 | 4 | 129.0 | 1.6 | 65.0 | 6.4 |
| 6 0 −16 | 1.4834 | 62.57 | 2 | 242.1 | 2.8 | 77.1 | 4.5 |
| 6 2 −9 | 1.4792 | 62.76 | 4 | 35.1 | 0.1 | 52.5 | 4.1 |
| 1 1 13 | 1.4687 | 63.27 | 4 | 82.3 | 0.6 | 65.8 | 6.4 |
| 13 1 −14 | 1.4559 | 63.89 | 4 | 100.7 | 0.9 | 52.6 | 4.1 |
| 9 1 −15 | 1.4533 | 64.02 | 4 | 107.3 | 1.0 | 52.9 | 4.1 |
| 20 0 −10 | 1.3971 | 66.92 | 2 | 255.4 | 2.7 | 78.6 | 4.2 |
| 10 0 10 | 1.3795 | 67.89 | 2 | 162.6 | 1.1 | 75.0 | 3.8 |
| 19 1 −8 | 1.3749 | 68.15 | 4 | 78.1 | 0.5 | 56.7 | 4.3 |
| 11 1 8 | 1.3615 | 68.91 | 4 | 39.4 | 0.1 | 55.0 | 4.0 |

### Limits

Texture, absorption, anomalous scattering and diffuse scattering are left out. No separate long-range electric term is added to the phonons, so the splitting of longitudinal from transverse optical modes is missing at Γ and rough near it.

## Local structure and the atoms' vibrations of polymorph S4

The phonons here are calculated in the learned interatomic potential that was used for the structure search.

Total scattering and X-ray absorption fine structure see distances between atoms, blurred by vibration. Neighbours tend to move together, so the blur is less than their separate motions would give. For two atoms joined by the unit vector d, the mean square relative displacement is σ² = d·U₁·d + d·U₂·d − 2⟨(d·u₁)(d·u₂)⟩, where U is an atom's own mean square displacement and the last term is summed over all the phonons with their phases.

### Polymorph S4

The phonons are the learned potential's, from a supercell of 1935 atoms and a mesh of 20×6×4 wave vectors. Distances are those of its static structure, with no thermal expansion.

#### Near contacts

Each row is a set of contacts that symmetry makes equal, in the first shell of its two elements. Two elements are listed if their shortest distance is within 1.25 times the larger of their nearest-neighbour distances. A shell ends at the widest gap in their distances that begins within 1.35 times the shortest. σ² is in Å². The last column is the share of the two atoms' separate motion at 300 K that their moving together removes.

| Pair | Length (Å) | In the primitive cell | σ² at 20 K | σ² at 100 K | σ² at 200 K | σ² at 300 K | σ² at 450 K | σ² at 600 K | Correlation |
| --- | --- | --- | --- | --- | --- | --- | --- | --- | --- |
| Si–O | 1.613 | 1 | 0.0017 | 0.0018 | 0.0018 | 0.0018 | 0.0020 | 0.0023 | 93% |
| Si–O | 1.621 | 1 | 0.0018 | 0.0018 | 0.0018 | 0.0019 | 0.0021 | 0.0024 | 93% |
| Si–O | 1.621 | 1 | 0.0018 | 0.0018 | 0.0018 | 0.0019 | 0.0021 | 0.0024 | 92% |
| Si–O | 1.631 | 1 | 0.0018 | 0.0018 | 0.0019 | 0.0019 | 0.0022 | 0.0025 | 89% |
| Si–O | 1.642 | 1 | 0.0019 | 0.0019 | 0.0019 | 0.0020 | 0.0023 | 0.0026 | 91% |
| Si–O | 1.659 | 1 | 0.0020 | 0.0020 | 0.0020 | 0.0021 | 0.0024 | 0.0028 | 91% |
| Si–Se | 2.224 | 1 | 0.0019 | 0.0019 | 0.0021 | 0.0025 | 0.0033 | 0.0042 | 90% |
| Si–Se | 2.229 | 1 | 0.0019 | 0.0020 | 0.0023 | 0.0027 | 0.0036 | 0.0046 | 89% |
| Si–Se | 2.229 | 1 | 0.0019 | 0.0019 | 0.0021 | 0.0026 | 0.0034 | 0.0042 | 90% |
| Si–Se | 2.243 | 1 | 0.0020 | 0.0020 | 0.0023 | 0.0028 | 0.0037 | 0.0047 | 87% |
| Si–Se | 2.243 | 1 | 0.0019 | 0.0020 | 0.0022 | 0.0026 | 0.0035 | 0.0044 | 89% |
| Si–Se | 2.245 | 1 | 0.0020 | 0.0020 | 0.0023 | 0.0028 | 0.0037 | 0.0047 | 88% |
| Si–Se | 2.246 | 1 | 0.0019 | 0.0020 | 0.0022 | 0.0027 | 0.0036 | 0.0045 | 89% |
| Si–Se | 2.255 | 1 | 0.0020 | 0.0020 | 0.0023 | 0.0028 | 0.0037 | 0.0047 | 88% |
| Si–Se | 2.258 | 1 | 0.0020 | 0.0020 | 0.0023 | 0.0028 | 0.0037 | 0.0047 | 89% |
| Si–Se | 2.268 | 1 | 0.0020 | 0.0020 | 0.0023 | 0.0028 | 0.0037 | 0.0047 | 86% |
| Si–Se | 2.271 | 2 | 0.0019 | 0.0020 | 0.0023 | 0.0027 | 0.0036 | 0.0046 | 86% |
| Si–Se | 2.279 | 1 | 0.0020 | 0.0021 | 0.0024 | 0.0029 | 0.0039 | 0.0050 | 87% |
| Si–Se | 2.281 | 2 | 0.0020 | 0.0021 | 0.0024 | 0.0029 | 0.0039 | 0.0049 | 86% |
| Si–Se | 2.282 | 2 | 0.0020 | 0.0021 | 0.0024 | 0.0029 | 0.0039 | 0.0049 | 84% |
| Si–Se | 2.287 | 2 | 0.0020 | 0.0021 | 0.0024 | 0.0030 | 0.0040 | 0.0051 | 85% |
| Si–Se | 2.292 | 2 | 0.0021 | 0.0021 | 0.0025 | 0.0031 | 0.0041 | 0.0052 | 86% |
| Si–Se | 2.301 | 2 | 0.0022 | 0.0022 | 0.0026 | 0.0032 | 0.0043 | 0.0055 | 84% |
| Si–Se | 2.305 | 1 | 0.0022 | 0.0022 | 0.0026 | 0.0032 | 0.0043 | 0.0055 | 86% |
| Si–Se | 2.308 | 2 | 0.0021 | 0.0022 | 0.0026 | 0.0032 | 0.0043 | 0.0055 | 85% |
| Si–Se | 2.313 | 2 | 0.0022 | 0.0022 | 0.0026 | 0.0032 | 0.0044 | 0.0056 | 85% |
| Si–Se | 2.320 | 2 | 0.0022 | 0.0023 | 0.0027 | 0.0033 | 0.0045 | 0.0057 | 86% |
| Ti–Se | 2.340 | 1 | 0.0018 | 0.0018 | 0.0023 | 0.0029 | 0.0040 | 0.0051 | 87% |
| Ti–Se | 2.345 | 1 | 0.0018 | 0.0019 | 0.0023 | 0.0030 | 0.0041 | 0.0053 | 89% |
| Ti–Se | 2.352 | 1 | 0.0018 | 0.0019 | 0.0023 | 0.0030 | 0.0042 | 0.0054 | 85% |
| Ti–Se | 2.416 | 2 | 0.0022 | 0.0023 | 0.0031 | 0.0041 | 0.0058 | 0.0075 | 83% |
| Ti–Se | 2.419 | 2 | 0.0022 | 0.0023 | 0.0031 | 0.0042 | 0.0059 | 0.0076 | 82% |
| Ti–Se | 2.427 | 2 | 0.0022 | 0.0024 | 0.0033 | 0.0044 | 0.0062 | 0.0081 | 81% |
| Ti–Se | 2.476 | 2 | 0.0023 | 0.0025 | 0.0035 | 0.0047 | 0.0066 | 0.0087 | 81% |
| Ti–Se | 2.478 | 2 | 0.0022 | 0.0024 | 0.0033 | 0.0044 | 0.0063 | 0.0082 | 82% |
| Ti–Se | 2.481 | 2 | 0.0023 | 0.0025 | 0.0034 | 0.0045 | 0.0065 | 0.0084 | 81% |
| Ti–Se | 2.497 | 1 | 0.0022 | 0.0024 | 0.0032 | 0.0043 | 0.0060 | 0.0079 | 80% |
| Ti–Se | 2.517 | 1 | 0.0023 | 0.0026 | 0.0035 | 0.0047 | 0.0067 | 0.0088 | 83% |
| Ti–Se | 2.539 | 1 | 0.0025 | 0.0028 | 0.0040 | 0.0055 | 0.0079 | 0.0104 | 77% |
| Ti–Se | 2.625 | 2 | 0.0026 | 0.0030 | 0.0044 | 0.0061 | 0.0088 | 0.0115 | 74% |
| Ti–Se | 2.645 | 2 | 0.0027 | 0.0032 | 0.0047 | 0.0065 | 0.0094 | 0.0124 | 73% |
| Ti–Se | 2.656 | 1 | 0.0028 | 0.0034 | 0.0051 | 0.0072 | 0.0104 | 0.0137 | 66% |
| Ti–Se | 2.657 | 2 | 0.0030 | 0.0037 | 0.0057 | 0.0080 | 0.0116 | 0.0154 | 67% |
| Ti–Se | 2.660 | 2 | 0.0028 | 0.0033 | 0.0049 | 0.0069 | 0.0099 | 0.0131 | 73% |
| Ti–Se | 2.689 | 1 | 0.0031 | 0.0039 | 0.0060 | 0.0085 | 0.0124 | 0.0163 | 64% |
| Ti–Se | 2.690 | 1 | 0.0031 | 0.0039 | 0.0060 | 0.0085 | 0.0123 | 0.0163 | 68% |
| Ti–Se | 2.698 | 2 | 0.0031 | 0.0039 | 0.0061 | 0.0086 | 0.0125 | 0.0165 | 65% |
| Ti–Se | 2.717 | 2 | 0.0032 | 0.0041 | 0.0064 | 0.0091 | 0.0133 | 0.0175 | 62% |
| Ti–Se | 2.890 | 1 | 0.0034 | 0.0048 | 0.0080 | 0.0115 | 0.0169 | 0.0223 | 50% |
| Ti–Se | 3.034 | 1 | 0.0046 | 0.0083 | 0.0148 | 0.0216 | 0.0321 | 0.0426 | 27% |
| Ti–Se | 3.126 | 1 | 0.0057 | 0.0121 | 0.0224 | 0.0330 | 0.0492 | 0.0654 | 14% |

Where a shell is narrow, a measurement sees its thermal σ² and the static variance of its lengths added together. By kind, and split at any gap of over 0.2 Å, these are:

| Pair | Contacts in the primitive cell | Mean length (Å) | Static variance (Å²) | Thermal σ² at 20 K (Å²) | At 300 K | Range of lengths (Å) | Range of σ² at 300 K |
| --- | --- | --- | --- | --- | --- | --- | --- |
| Si–O | 6 | 1.631 | 0.0002 | 0.0018 | 0.0020 | 1.613 to 1.659 | 0.0018 to 0.0021 |
| Si–Se | 30 | 2.278 | 0.0008 | 0.0020 | 0.0029 | 2.224 to 2.320 | 0.0025 to 0.0033 |
| Ti–Se | 36 | 2.585 | 0.0312 | 0.0027 | 0.0071 | 2.340 to 3.126 | 0.0029 to 0.0330 |

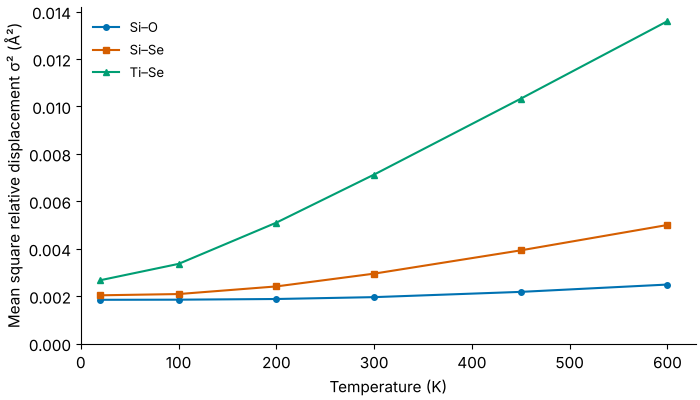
The mean σ² of each kind of near contact in S4. A stiff bond has a small value that rises slowly.

#### Pair distribution

Every pair within 13.5 Å adds a Gaussian of variance σ² at its distance. With ρᵢⱼ(r) the pairs of two elements per Å and per atom, each counted from both of its atoms, ρ the atoms per Å³ and w an element's weight, G(r) = Σ wᵢ·wⱼ·ρᵢⱼ(r)/(⟨w⟩²·r) − 4πr·ρ. Here ρ = 1/23.416. For X-rays w is taken as the atomic number, and for neutrons it is the natural element's scattering length in pymatgen's table. That length is negative for Ti, whose pairs with the other elements give negative peaks. At 300 K, in 1/Å²:

| r (Å) | X-rays | neutrons |
| --- | --- | --- |
| 1.20 | −0.64 | −0.64 |
| 1.30 | −0.70 | −0.70 |
| 1.40 | −0.75 | −0.75 |
| 1.50 | −0.80 | −0.78 |
| 1.60 | −0.68 | 0.05 |
| 1.70 | −0.84 | −0.56 |
| 1.80 | −0.97 | −0.96 |
| 1.90 | −1.02 | −1.02 |
| 2.00 | −1.07 | −1.07 |
| 2.10 | −1.09 | −1.07 |
| 2.20 | 0.04 | 0.75 |
| 2.30 | 1.58 | 2.13 |
| 2.40 | 0.44 | −1.92 |
| 2.50 | 0.16 | −2.56 |
| 2.60 | −0.18 | −2.32 |
| 2.70 | −0.37 | −2.33 |
| 2.80 | −1.06 | −1.88 |
| 2.90 | −1.38 | −1.64 |
| 3.00 | −1.40 | −1.36 |
| 3.10 | −1.29 | −0.86 |
| 3.20 | −1.03 | −0.15 |
| 3.30 | −0.43 | 0.46 |
| 3.40 | 1.08 | 1.76 |
| 3.50 | 3.10 | 4.15 |
| 3.60 | 3.81 | 5.35 |
| 3.70 | 3.40 | 5.08 |
| 3.80 | 2.31 | 3.80 |
| 3.90 | 1.09 | 2.22 |
| 4.00 | −0.02 | 0.67 |
| 4.10 | −0.45 | −0.17 |
| 4.20 | −0.45 | −0.62 |
| 4.30 | −0.71 | −1.28 |
| 4.40 | −1.07 | −1.82 |
| 4.50 | −1.17 | −1.86 |
| 4.60 | −1.06 | −1.51 |
| 4.70 | −1.03 | −1.31 |
| 4.80 | −1.06 | −1.22 |
| 4.90 | −0.89 | −0.86 |
| 5.00 | −0.41 | −0.17 |
| 5.10 | 0.04 | 0.31 |
| 5.20 | −0.11 | −0.17 |
| 5.30 | −0.40 | −0.69 |
| 5.40 | −0.46 | −0.87 |
| 5.50 | −0.34 | −1.15 |
| 5.60 | −0.41 | −1.61 |
| 5.70 | −0.55 | −1.57 |
| 5.80 | −0.62 | −1.18 |
| 5.90 | −0.42 | −0.74 |
| 6.00 | 0.31 | 0.07 |
| 6.10 | 1.42 | 1.48 |
| 6.20 | 2.17 | 2.73 |
| 6.30 | 1.79 | 2.54 |
| 6.40 | 0.60 | 1.31 |
| 6.50 | −0.29 | 0.38 |
| 6.60 | −0.50 | 0.15 |
| 6.70 | −0.30 | 0.28 |
| 6.80 | 0.01 | 0.44 |
| 6.90 | 0.31 | 0.58 |
| 7.00 | 0.60 | 0.93 |
| 7.10 | 0.61 | 1.06 |
| 7.20 | 0.42 | 0.79 |
| 7.30 | 0.28 | 0.48 |
| 7.40 | 0.08 | 0.02 |
| 7.50 | −0.26 | −0.59 |
| 7.60 | −0.59 | −1.05 |
| 7.70 | −0.68 | −1.10 |
| 7.80 | −0.42 | −0.69 |
| 7.90 | −0.03 | −0.24 |
| 8.00 | −0.04 | −0.43 |

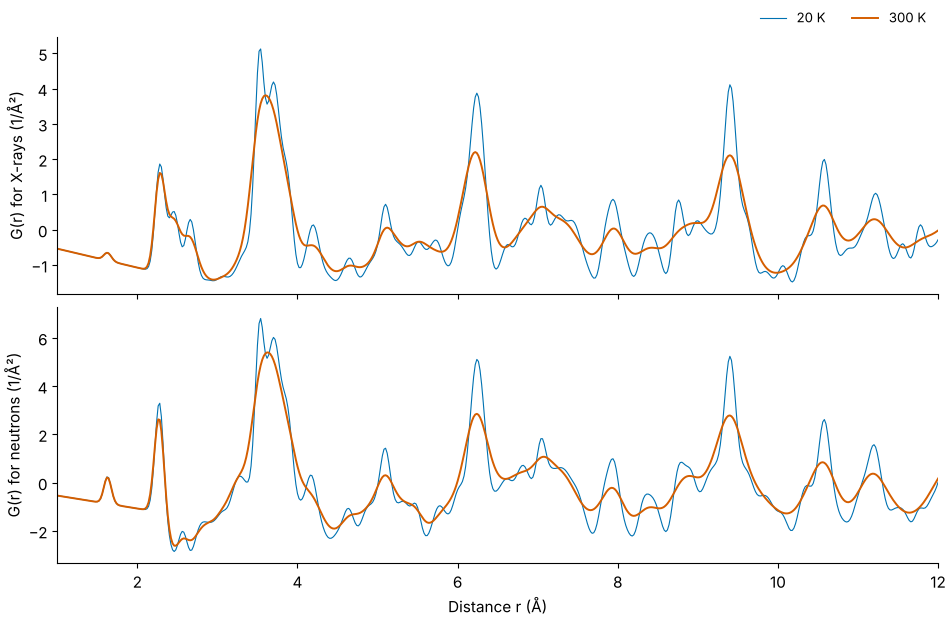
The reduced pair distribution function of S4 at 20 and 300 K, weighted for X-rays and for neutrons. The peaks' widths come from harmonic vibration alone, with no instrument's blur.

#### Kinetic energies and isotopes

An atom's kinetic energy K is half of its share of every mode's energy, and its mean force constant is its mass times its mean square angular frequency. K exceeds the classical 3kT/2 by an amount that, when hot, goes as the force constant over the mass, so among one element's sites the stiffest draws the heavy isotopes most. Modes too soft to count elsewhere are given their classical energy here. For a nominal isotope one unit heavier than the element's mean mass m, whether or not it has one, ln β = (K/kT − 3/2)/(m + 1), to first order in the mass. For the first site below at 300 K that is (59.017/25.852 − 1.5)/(16.00 + 1) = 46.05×10⁻³. Between two phases at equilibrium the difference of their 1000 ln β is the vibrational part of the fractionation, per thousand. In the heaviest elements the nucleus's size matters more.

| Element | Atoms | Nearest neighbour (Å) | K at 20 K (meV) | K at 300 K | K at 600 K | Force constant (N/m) | 1000 ln β at 300 K | At 600 K |
| --- | --- | --- | --- | --- | --- | --- | --- | --- |
| O | 1 | 1.621 | 44.886 | 59.017 | 89.426 | 323 | 46.05 | 13.51 |
| O | 1 | 1.613 | 45.172 | 59.861 | 90.166 | 347 | 47.98 | 14.35 |
| O | 1 | 1.621 | 46.365 | 60.317 | 90.347 | 351 | 49.01 | 14.55 |
| Si | 1 | 2.229 | 33.905 | 49.135 | 82.991 | 246 | 13.77 | 3.61 |
| Si | 1 | 2.224 | 34.620 | 49.635 | 83.271 | 259 | 14.44 | 3.80 |
| Si | 1 | 1.621 | 39.765 | 53.541 | 85.681 | 377 | 19.63 | 5.40 |
| Si | 1 | 1.659 | 38.431 | 52.445 | 84.963 | 340 | 18.18 | 4.93 |
| Si | 1 | 2.229 | 34.884 | 49.773 | 83.347 | 263 | 14.62 | 3.85 |
| Si | 1 | 1.613 | 45.118 | 57.546 | 88.117 | 494 | 24.96 | 7.02 |
| Si | 1 | 1.642 | 38.725 | 52.650 | 85.102 | 348 | 18.45 | 5.02 |
| Si | 1 | 2.243 | 34.698 | 49.655 | 83.281 | 260 | 14.47 | 3.81 |
| Si | 1 | 1.621 | 40.026 | 53.673 | 85.749 | 380 | 19.81 | 5.45 |
| Ti | 1 | 2.427 | 20.600 | 42.866 | 79.645 | 160 | 3.24 | 0.83 |
| Ti | 1 | 2.352 | 22.105 | 43.526 | 79.993 | 187 | 3.76 | 0.96 |
| Ti | 1 | 2.340 | 22.210 | 43.567 | 80.014 | 188 | 3.79 | 0.97 |
| Ti | 1 | 2.419 | 21.305 | 43.118 | 79.776 | 170 | 3.44 | 0.88 |
| Ti | 1 | 2.345 | 22.324 | 43.627 | 80.045 | 191 | 3.84 | 0.99 |
| Ti | 1 | 2.416 | 21.141 | 43.066 | 79.749 | 168 | 3.39 | 0.87 |
| Se | 1 | 2.352 | 14.161 | 40.860 | 78.615 | 133 | 1.01 | 0.26 |
| Se | 1 | 2.340 | 13.801 | 40.786 | 78.578 | 129 | 0.97 | 0.25 |
| Se | 1 | 2.258 | 14.631 | 41.077 | 78.731 | 148 | 1.11 | 0.28 |
| Se | 1 | 2.301 | 14.108 | 41.044 | 78.717 | 147 | 1.10 | 0.28 |
| Se | 1 | 2.427 | 12.286 | 40.466 | 78.413 | 108 | 0.82 | 0.21 |
| Se | 1 | 2.476 | 14.011 | 40.744 | 78.552 | 125 | 0.95 | 0.24 |
| Se | 1 | 2.320 | 14.389 | 41.089 | 78.739 | 149 | 1.12 | 0.29 |
| Se | 1 | 2.313 | 13.709 | 41.004 | 78.698 | 144 | 1.08 | 0.28 |
| Se | 1 | 2.229 | 12.648 | 40.669 | 78.525 | 122 | 0.91 | 0.23 |
| Se | 1 | 2.224 | 14.312 | 41.240 | 78.824 | 161 | 1.19 | 0.31 |
| Se | 1 | 2.243 | 13.454 | 40.890 | 78.637 | 137 | 1.02 | 0.26 |
| Se | 1 | 2.345 | 13.883 | 40.800 | 78.585 | 130 | 0.98 | 0.25 |
| Se | 1 | 2.255 | 15.029 | 41.179 | 78.784 | 155 | 1.16 | 0.30 |
| Se | 1 | 2.282 | 14.082 | 41.173 | 78.787 | 156 | 1.16 | 0.30 |
| Se | 1 | 2.287 | 13.961 | 41.106 | 78.752 | 151 | 1.13 | 0.29 |
| Se | 1 | 2.419 | 12.528 | 40.511 | 78.436 | 111 | 0.84 | 0.21 |
| Se | 1 | 2.481 | 14.121 | 40.771 | 78.566 | 127 | 0.96 | 0.24 |
| Se | 1 | 2.308 | 13.374 | 40.974 | 78.684 | 143 | 1.06 | 0.27 |
| Se | 1 | 2.229 | 14.807 | 41.407 | 78.912 | 172 | 1.27 | 0.33 |
| Se | 1 | 2.245 | 13.048 | 40.781 | 78.581 | 129 | 0.97 | 0.25 |
| Se | 1 | 2.243 | 14.682 | 41.110 | 78.750 | 151 | 1.13 | 0.29 |
| Se | 1 | 2.246 | 14.724 | 41.309 | 78.860 | 165 | 1.22 | 0.32 |
| Se | 1 | 2.271 | 14.358 | 41.319 | 78.865 | 166 | 1.23 | 0.32 |
| Se | 1 | 2.292 | 13.981 | 41.083 | 78.739 | 150 | 1.11 | 0.29 |
| Se | 1 | 2.416 | 12.486 | 40.531 | 78.447 | 112 | 0.85 | 0.22 |
| Se | 1 | 2.478 | 13.894 | 40.728 | 78.544 | 124 | 0.94 | 0.24 |
| Se | 1 | 2.281 | 14.124 | 41.205 | 78.805 | 158 | 1.17 | 0.30 |

### Limits

The motion is harmonic, so the peaks are symmetric. These values have no error bar of their own. No separate long-range electric term is added to the phonons, so the splitting of longitudinal from transverse optical modes is missing at Γ and rough near it.

## Optical properties of Ti2Si3Se9O in polymorph S4

It is one ordered structure, in space group Cm.

#### Set-up

The cell has 45 atoms, and these vectors in Å, which fix the axes x, y and z and all fractional coordinates: a₁ = (0.0000, -3.5673, 0.0000); a₂ = (-14.1227, 1.7836, 0.0108); a₃ = (-3.7961, 1.7836, -21.4563). The ground state is that of r²SCAN+rVV10 in VASP, at 600 eV on a 7×2×1 mesh, with 288 valence electrons.

```
       N       E                     dE             d eps       ncg     rms          rms(c)
DAV:   1    -0.613305823740E+03   -0.61331E+03   -0.99904E+00  5288   0.188E+01    0.768E+00
DAV:   2    -0.613355093309E+03   -0.49270E-01   -0.39096E+00  5536   0.225E+01    0.868E+00
DAV:   3    -0.612170892030E+03    0.11842E+01   -0.10659E+00  4976   0.171E+01    0.324E+00
DAV:   4    -0.612262107683E+03   -0.91216E-01   -0.52850E-01  5544   0.491E+00    0.148E+00
DAV:   5    -0.612227027267E+03    0.35080E-01   -0.16093E-01  5288   0.392E+00    0.768E-01
DAV:   6    -0.612211482394E+03    0.15545E-01   -0.38839E-02  5576   0.161E+00    0.277E-01
DAV:   7    -0.612212789918E+03   -0.13075E-02   -0.29482E-02  5520   0.732E-01    0.150E-01
DAV:   8    -0.612212584583E+03    0.20533E-03   -0.31297E-03  5544   0.422E-01    0.982E-02
DAV:   9    -0.612212528018E+03    0.56565E-04   -0.99760E-04  5520   0.190E-01    0.518E-02
DAV:  10    -0.612212544193E+03   -0.16174E-04   -0.27129E-04  4992   0.798E-02    0.237E-02
DAV:  11    -0.612212546834E+03   -0.26419E-05   -0.18334E-05  2792   0.523E-02
   1 F= -.61221255E+03 E0= -.61221255E+03  d E =-.116585E-11
```

Its density was then held while many empty bands were found on other meshes. ε₂ is the sum of the squared dipoles of all the vertical transitions at each energy, broadened by Gaussians of 0.1 eV, since tetrahedra need too much memory in so large a cell. This treats electrons and holes as independent, so it has no excitons, no local fields and no transitions that need a phonon. These are the optical run's main settings.

```
ENCUT = 600
NBANDS = 445
ISMEAR = 0
SIGMA = 0.1
METAGGA = R2SCAN
LUSE_VDW = True
BPARAM = 11.95
CPARAM = 0.0093
ICHARG = 11
LOPTICS = True
OMEGAMAX = 120
NEDOS = 12001
CSHIFT = 1e-06
```

#### Convergence

Both meshes are moved off Γ by half a step, along each axis that has more than one point. A point that lies right on a light band's edge gives that edge too much weight. Here the edge isn't at Γ, so the mesh whose least direct gap is nearer the true one may overshoot, and the other fall short.

On the 6×1×1 mesh VASP's real part begins with the static tensor:

```
  frequency dependent      REAL DIELECTRIC FUNCTION (independent particle, no local field effects) density-density
     E(ev)        X           Y           Z
    0.000000    8.495102   10.028972    8.147282
```

On the 8×2×2 mesh VASP's real part begins with the static tensor:

```
  frequency dependent      REAL DIELECTRIC FUNCTION (independent particle, no local field effects) density-density
     E(ev)        X           Y           Z
    0.000000    8.506486   10.560629    8.078027
```

| Mesh | Distinct points | Bands | Complete to (eV) | Least direct gap (eV) | ε₁(0) along x | Along y | Along z | Mean |
| --- | --- | --- | --- | --- | --- | --- | --- | --- |
| 6×1×1 | 3 | 448 | 21.26 | 0.691 | 8.487 | 10.021 | 8.143 | 8.883 |
| 8×2×2 | 16 | 448 | 21.15 | 0.570 | 8.500 | 10.551 | 8.073 | 9.041 |

A run is complete up to its top band's lowest level, measured from the valence top. VASP rounds the number of bands up to suit its processors, so two meshes can have unlike numbers. The finer mesh is the one used from here on. As a check, the static limit was also summed directly from the dipoles at the mesh's points, as ε = 1 + (8π e²/V) Σ w r²/ΔE, where r² is the squared dipole as a mean over x, y and z, with e² = 14.400 eV Å, V = 1081.10 Å³ and w each point's weight with its spins. That gives 9.042, against 9.048 from VASP. Up to 19 eV, where both runs are complete, this sum is 8.827 on the coarser mesh and 8.985 on the finer. The table shows how this sum and the oscillator strengths build up with the transitions' energy.

| Up to (eV) | ε₁(0) so far | Electrons' worth of strength |
| --- | --- | --- |
| 1 | 1.029 | 0.01 |
| 2 | 2.867 | 3.72 |
| 3 | 4.051 | 9.43 |
| 4 | 4.926 | 17.84 |
| 5 | 5.829 | 32.22 |
| 6 | 6.730 | 53.66 |
| 7 | 7.285 | 71.87 |
| 8 | 7.715 | 90.81 |
| 10 | 8.349 | 130.54 |
| 12 | 8.694 | 162.64 |
| 14 | 8.852 | 183.28 |
| 16 | 8.930 | 196.88 |
| 18 | 8.972 | 206.18 |
| 20 | 8.995 | 212.86 |
| 22 | 9.010 | 217.84 |
| 24 | 9.018 | 221.06 |
| 26 | 9.021 | 222.65 |
| 28 | 9.022 | 223.27 |
| 30 | 9.023 | 223.56 |
| all | 9.042 | 245.21 |

A complete set of bands would give about the cell's 288 electrons, so 43 are missing, all in transitions above 21.15 eV. One electron's strength at the energy ΔE adds (4π e² ħ²/mV)/ΔE² = 1.28 eV²/ΔE² to the static permittivity. So the permittivity here is too low, by at most 43 × 1.28/21.15² = 0.12, and by less as far as those transitions lie higher.

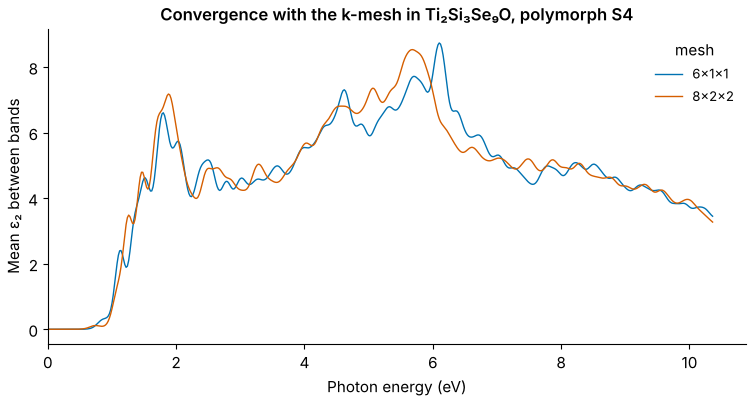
The mean ε₂ of transitions between bands on each k-mesh, as calculated, with no shift and no further smoothing.

#### The gap

The band edges were sought on the finer mesh and in a further run at the held density, at Γ and at the band edges' own points. These are VASP's levels in eV round the gap, where the edges and the least direct gap lie.

```
 k-point     2 :       0.0000    0.0000    0.0000
  band No.  band energies     occupation
    143       3.2212      2.00000
    144       3.2318      2.00000
    145       3.5994      0.00000
    146       3.7370      0.00000
 k-point     3 :       0.0000    0.5000    0.0000
  band No.  band energies     occupation
    143       3.2176      2.00000
    144       3.2313      2.00000
    145       3.5967      0.00000
    146       3.7357      0.00000
```

So r²SCAN+rVV10 has the valence top at Γ and the conduction bottom at (0, 0.5, 0), and its gap is 3.5967 − 3.2318 = 0.365 eV. The least direct gap is 0.365 eV, at (0, 0.5, 0).

A semilocal functional tends to make gaps too narrow, so the levels were calculated again in the hybrid HSE06. A gap needs fewer k-points than a spectrum does. It was run at 500 eV on a 6×2×1 mesh, with the band edges' own points added at no weight where the mesh lacks them. r²SCAN was run first with the same settings and no rVV10, to give the starting orbitals and a gap to compare with.

```
 k-point     1 :       0.0000    0.0000    0.0000
  band No.  band energies     occupation
    143       3.2312      2.00000
    144       3.2436      2.00000
    145       3.6129      0.00000
    146       3.7507      0.00000
 k-point     5 :       0.0000    0.5000    0.0000
  band No.  band energies     occupation
    143       3.2277      2.00000
    144       3.2432      2.00000
    145       3.6103      0.00000
    146       3.7495      0.00000
```

Its gap is 3.6103 − 3.2436 = 0.367 eV, and its least direct gap among these few points 0.367 eV. The hybrid then took these settings and cycles.

```
ENCUT = 500
NBANDS = 184
GGA = PE
LHFCALC = True
HFSCREEN = 0.20787
PRECFOCK = Fast
```

```
       N       E                     dE             d eps       ncg     rms          rms(c)
DAV:   1    -0.310872063103E+03   -0.31087E+03   -0.69827E+00  4376   0.177E+01    0.353E+00
DAV:   2    -0.310682297956E+03    0.18977E+00   -0.93468E-01  5296   0.651E+00    0.228E+00
DAV:   3    -0.310723487668E+03   -0.41190E-01   -0.26944E-01  5416   0.293E+00    0.195E+00
DAV:   4    -0.310695857982E+03    0.27630E-01   -0.49237E-02  5152   0.159E+00    0.141E+00
DAV:   5    -0.310689126594E+03    0.67314E-02   -0.36383E-02  4968   0.900E-01    0.104E+00
DAV:   6    -0.310689196782E+03   -0.70188E-04   -0.11310E-02  4512   0.526E-01    0.795E-01
DAV:   7    -0.310687202899E+03    0.19939E-02   -0.24923E-03  2912   0.548E-01    0.592E-01
DAV:   8    -0.310687306750E+03   -0.10385E-03   -0.36242E-03  3064   0.235E-01
   1 F= -.31068731E+03 E0= -.31068731E+03  d E =-.189286E-41
```

These are its levels at every point that was run.

```
 k-point     1 :       0.0000    0.0000    0.0000
  band No.  band energies     occupation
    143       3.0819      2.00000
    144       3.0885      2.00000
    145       3.8871      0.00000
    146       4.0388      0.00000
 k-point     2 :       0.1667    0.0000    0.0000
  band No.  band energies     occupation
    143       2.6420      2.00000
    144       2.6810      2.00000
    145       4.1772      0.00000
    146       4.3649      0.00000
 k-point     3 :       0.3333    0.0000    0.0000
  band No.  band energies     occupation
    143       2.2512      2.00000
    144       2.3048      2.00000
    145       4.1027      0.00000
    146       4.2579      0.00000
 k-point     4 :       0.5000    0.0000    0.0000
  band No.  band energies     occupation
    143       2.2298      2.00000
    144       2.2709      2.00000
    145       4.0233      0.00000
    146       4.2021      0.00000
 k-point     5 :       0.0000    0.5000    0.0000
  band No.  band energies     occupation
    143       3.0797      2.00000
    144       3.0872      2.00000
    145       3.8847      0.00000
    146       4.0381      0.00000
 k-point     6 :       0.1667    0.5000    0.0000
  band No.  band energies     occupation
    143       2.6326      2.00000
    144       2.6898      2.00000
    145       4.1753      0.00000
    146       4.3688      0.00000
 k-point     7 :       0.3333    0.5000    0.0000
  band No.  band energies     occupation
    143       2.2436      2.00000
    144       2.3053      2.00000
    145       4.1028      0.00000
    146       4.2606      0.00000
 k-point     8 :       0.5000    0.5000    0.0000
  band No.  band energies     occupation
    143       2.2331      2.00000
    144       2.2670      2.00000
    145       4.0229      0.00000
    146       4.1986      0.00000
```

The valence top lies at Γ and the conduction bottom at (0, 0.5, 0), so the gap is 3.8847 − 3.0885 = 0.796 eV. Among these points the least direct gap is 0.797 eV, at (0, 0.5, 0). At the same settings the hybrid thus changes the gap by +0.429 eV. Those settings, with no rVV10, a lower cutoff and fewer points, take the gap from r²SCAN+rVV10's 0.365 to 0.367 eV, which no error bar here covers. Against the gap of the spectrum's own bands, HSE06's lies 0.7962 − 0.3649 = 0.4313 eV higher. Moving all their empty levels up by that puts their least direct gap at 0.365 + 0.431 = 0.80 eV.

For an error bar both were run again on a 4×1×1 mesh. First r²SCAN, then HSE06:

```
 k-point     1 :       0.0000    0.0000    0.0000
  band No.  band energies     occupation
    143       3.2295      2.00000
    144       3.2439      2.00000
    145       3.6185      0.00000
    146       3.7568      0.00000
 k-point     4 :       0.0000    0.5000    0.0000
  band No.  band energies     occupation
    143       3.2259      2.00000
    144       3.2436      2.00000
    145       3.6161      0.00000
    146       3.7555      0.00000
```

```
 k-point     1 :       0.0000    0.0000    0.0000
  band No.  band energies     occupation
    143       3.0712      2.00000
    144       3.0794      2.00000
    145       3.9080      0.00000
    146       4.0601      0.00000
 k-point     4 :       0.0000    0.5000    0.0000
  band No.  band energies     occupation
    143       3.0690      2.00000
    144       3.0788      2.00000
    145       3.9056      0.00000
    146       4.0594      0.00000
```

Here the gaps are 3.6161 − 3.2439 = 0.372 eV and 3.9056 − 3.0794 = 0.826 eV, so the hybrid's change is +0.454 eV. HSE06's gaps on the two meshes differ by |0.7962 − 0.8262| = 0.0300 eV.

Heavy atoms' orbitals make up part of the band edges, so r²SCAN was also run with spinors and spin–orbit coupling, self-consistently on a 4×1×1 mesh with the band edges' own points added. Without the coupling it gave edges that are already printed above. These are the edges with it, where each level holds one electron.

```
 k-point     1 :       0.0000    0.0000    0.0000
  band No.  band energies     occupation
    285       3.2359      1.00000
    286       3.2359      1.00000
    287       3.2483      1.00000
    288       3.2483      1.00000
    289       3.6222      0.00000
    290       3.6222      0.00000
    291       3.7597      0.00000
    292       3.7597      0.00000
 k-point     5 :       0.0000    0.5000    0.0000
  band No.  band energies     occupation
    285       3.2319      1.00000
    286       3.2319      1.00000
    287       3.2480      1.00000
    288       3.2480      1.00000
    289       3.6197      0.00000
    290       3.6197      0.00000
    291       3.7583      0.00000
    292       3.7583      0.00000
```

The gap goes from 3.6161 − 3.2439 = 0.372 eV to 3.6197 − 3.2483 = 0.371 eV, a change of -0.001 eV. Added to HSE06's gap, that gives 0.80 eV. The spectrum below leaves the coupling out.

#### Which transitions are allowed

A transition's oscillator strength along an axis is f = ΔE |r|² / (ħ²/2m), with r the dipole between its two states, read from VASP's file WAVEDER. It is added up over degenerate levels, for one spin. ħ²/2m is 3.810 eV Å². Here and below, physical constants are CODATA's. V1 is the highest filled band and C1 the lowest empty one. Here a transition counts as allowed if f reaches 0.05 along some axis, as forbidden if it stays under 0.001, and as weak in between. These are the lowest at the points of the further run, among those from at most the 11 highest filled bands to at most the 7 lowest empty ones, with r²SCAN+rVV10's own energies.

At (-0.062, -0.25, 0.25):

| ΔE (eV) | From | To | r² along x, y, z (Å²) | f along x | f along y | f along z | Kind |
| --- | --- | --- | --- | --- | --- | --- | --- |
| 0.570 | V1 (Se p 63% and Ti d 35%) | C1 (Ti d 78% and Se p 16%) | 0.0010, 0.0000, 0.0018 | 0.0001 | 0.0000 | 0.0003 | forbidden |
| 0.576 | V2 (Se p 62% and Ti d 35%) | C1 (Ti d 78% and Se p 16%) | 0.0092, 0.0006, 0.0048 | 0.0014 | 0.0001 | 0.0007 | weak |
| 0.695 | V1 (Se p 63% and Ti d 35%) | C2 (Ti d 78% and Se p 17%) | 0.0254, 0.0003, 0.0283 | 0.0046 | 0.0001 | 0.0052 | weak |
| 0.702 | V2 (Se p 62% and Ti d 35%) | C2 (Ti d 78% and Se p 17%) | 0.0491, 0.0005, 0.0063 | 0.0091 | 0.0001 | 0.0011 | weak |
| 0.768 | V1 (Se p 63% and Ti d 35%) | C3 (Ti d 78% and Se p 16%) | 0.0374, 0.0006, 0.0116 | 0.0075 | 0.0001 | 0.0023 | weak |
| 0.774 | V2 (Se p 62% and Ti d 35%) | C3 (Ti d 78% and Se p 16%) | 0.0072, 0.0021, 0.0307 | 0.0015 | 0.0004 | 0.0062 | weak |
| 0.780 | V3 (Se p 70% and Ti d 28%) | C1 (Ti d 78% and Se p 16%) | 0.0245, 0.0026, 0.0275 | 0.0050 | 0.0005 | 0.0056 | weak |
| 0.906 | V3 (Se p 70% and Ti d 28%) | C2 (Ti d 78% and Se p 17%) | 0.0062, 0.0190, 0.0011 | 0.0015 | 0.0045 | 0.0003 | weak |
| 0.916 | V1 (Se p 63% and Ti d 35%) | C4 (Ti d 84% and Se p 11%) | 0.0012, 0.0013, 0.0114 | 0.0003 | 0.0003 | 0.0027 | weak |
| 0.922 | V2 (Se p 62% and Ti d 35%) | C4 (Ti d 84% and Se p 11%) | 0.0044, 0.0041, 0.0282 | 0.0011 | 0.0010 | 0.0068 | weak |
| 0.978 | V3 (Se p 70% and Ti d 28%) | C3 (Ti d 78% and Se p 16%) | 0.0186, 0.0033, 0.0094 | 0.0048 | 0.0008 | 0.0024 | weak |
| 1.049 | V1 (Se p 63% and Ti d 35%) | C5 (Ti d 86%) | 0.1050, 0.1435, 0.0104 | 0.0289 | 0.0395 | 0.0029 | weak |

At Γ:

| ΔE (eV) | From | To | r² along x, y, z (Å²) | f along x | f along y | f along z | Kind |
| --- | --- | --- | --- | --- | --- | --- | --- |
| 0.368 | V1 (Se p 61% and Ti d 37%) | C1 (Ti d 80% and Se p 14%) | 0.0000, 0.0001, 0.0000 | 0.0000 | 0.0000 | 0.0000 | forbidden |
| 0.378 | V2 (Se p 59% and Ti d 39%) | C1 (Ti d 80% and Se p 14%) | 0.0000, 0.0042, 0.0000 | 0.0000 | 0.0004 | 0.0000 | forbidden |
| 0.505 | V1 (Se p 61% and Ti d 37%) | C2 (Ti d 79% and Se p 15%) | 0.0000, 0.0113, 0.0000 | 0.0000 | 0.0015 | 0.0000 | weak |
| 0.516 | V2 (Se p 59% and Ti d 39%) | C2 (Ti d 79% and Se p 15%) | 0.0000, 0.5378, 0.0000 | 0.0000 | 0.0728 | 0.0000 | allowed |
| 0.554 | V1 (Se p 61% and Ti d 37%) | C3 (Ti d 80% and Se p 13%) | 0.0000, 0.1867, 0.0000 | 0.0000 | 0.0271 | 0.0000 | weak |
| 0.562 | V3 (Se p 69% and Ti d 30%) | C1 (Ti d 80% and Se p 14%) | 0.0000, 0.0524, 0.0000 | 0.0000 | 0.0077 | 0.0000 | weak |
| 0.564 | V2 (Se p 59% and Ti d 39%) | C3 (Ti d 80% and Se p 13%) | 0.0000, 0.0500, 0.0000 | 0.0000 | 0.0074 | 0.0000 | weak |
| 0.700 | V3 (Se p 69% and Ti d 30%) | C2 (Ti d 79% and Se p 15%) | 0.0000, 0.1030, 0.0000 | 0.0000 | 0.0189 | 0.0000 | weak |
| 0.748 | V3 (Se p 69% and Ti d 30%) | C3 (Ti d 80% and Se p 13%) | 0.0000, 0.0430, 0.0000 | 0.0000 | 0.0084 | 0.0000 | weak |
| 0.817 | V4 (Se p 96%) | C1 (Ti d 80% and Se p 14%) | 0.0000, 0.0021, 0.0000 | 0.0000 | 0.0004 | 0.0000 | forbidden |
| 0.850 | V1 (Se p 61% and Ti d 37%) | C4 (Ti d 83%) | 0.0000, 0.0067, 0.0000 | 0.0000 | 0.0015 | 0.0000 | weak |
| 0.860 | V2 (Se p 59% and Ti d 39%) | C4 (Ti d 83%) | 0.0000, 0.0213, 0.0000 | 0.0000 | 0.0048 | 0.0000 | weak |

At (0, 0.5, 0):

| ΔE (eV) | From | To | r² along x, y, z (Å²) | f along x | f along y | f along z | Kind |
| --- | --- | --- | --- | --- | --- | --- | --- |
| 0.365 | V1 (Se p 61% and Ti d 37%) | C1 (Ti d 80% and Se p 13%) | 0.0000, 0.0002, 0.0000 | 0.0000 | 0.0000 | 0.0000 | forbidden |
| 0.379 | V2 (Se p 59% and Ti d 39%) | C1 (Ti d 80% and Se p 13%) | 0.0000, 0.0128, 0.0000 | 0.0000 | 0.0013 | 0.0000 | weak |
| 0.504 | V1 (Se p 61% and Ti d 37%) | C2 (Ti d 79% and Se p 14%) | 0.0000, 0.0158, 0.0000 | 0.0000 | 0.0021 | 0.0000 | weak |
| 0.518 | V2 (Se p 59% and Ti d 39%) | C2 (Ti d 79% and Se p 14%) | 0.0000, 0.3927, 0.0000 | 0.0000 | 0.0534 | 0.0000 | allowed |
| 0.555 | V1 (Se p 61% and Ti d 37%) | C3 (Ti d 80% and Se p 13%) | 0.0000, 0.2410, 0.0000 | 0.0000 | 0.0351 | 0.0000 | weak |
| 0.567 | V3 (Se p 68% and Ti d 30%) | C1 (Ti d 80% and Se p 13%) | 0.0000, 0.0010, 0.0000 | 0.0000 | 0.0001 | 0.0000 | forbidden |
| 0.568 | V2 (Se p 59% and Ti d 39%) | C3 (Ti d 80% and Se p 13%) | 0.0000, 0.0002, 0.0000 | 0.0000 | 0.0000 | 0.0000 | forbidden |
| 0.706 | V3 (Se p 68% and Ti d 30%) | C2 (Ti d 79% and Se p 14%) | 0.0000, 0.2251, 0.0000 | 0.0000 | 0.0417 | 0.0000 | weak |
| 0.756 | V3 (Se p 68% and Ti d 30%) | C3 (Ti d 80% and Se p 13%) | 0.0000, 0.0003, 0.0000 | 0.0000 | 0.0001 | 0.0000 | forbidden |
| 0.808 | V4 (Se p 96%) | C1 (Ti d 80% and Se p 13%) | 0.0000, 0.0057, 0.0000 | 0.0000 | 0.0012 | 0.0000 | weak |
| 0.853 | V5 (Se p 96%) | C1 (Ti d 80% and Se p 13%) | 0.0000, 0.0166, 0.0000 | 0.0000 | 0.0037 | 0.0000 | weak |
| 0.856 | V1 (Se p 61% and Ti d 37%) | C4 (Ti d 83%) | 0.0000, 0.0001, 0.0000 | 0.0000 | 0.0000 | 0.0000 | forbidden |

The lowest transition, at (0, 0.5, 0), goes from Se p 61% and Ti d 37% to Ti d 80% and Se p 13%. It is forbidden. The lowest allowed one at the points listed lies 0.151 eV higher, at Γ.

#### The spectrum

These are rows of VASP's imaginary part, every 0.1 eV and then every 0.5, on the 8×2×2 mesh, from just under the gap, before any shift.

```
  frequency dependent IMAGINARY DIELECTRIC FUNCTION (independent particle, no local field effects) density-density
     E(ev)      X         Y         Z
    0.100000    0.000019    0.000136    0.000225
    0.200000    0.000010    0.000041    0.000171
    0.300000    0.000016    0.000025    0.000051
    0.400000    0.000414    0.000070    0.000611
    0.500000    0.007190    0.000638    0.008024
    0.600000    0.059221    0.001714    0.035847
    0.700000    0.186724    0.005515    0.109183
    0.800000    0.152562    0.021991    0.127059
    0.900000    0.139195    0.119714    0.141048
    1.000000    0.858381    0.668759    0.337014
    1.100000    2.063205    1.889145    0.496144
    1.200000    2.652376    5.541261    0.665160
    1.300000    2.568327    6.376170    0.948996
    1.400000    3.046944    7.212900    1.514980
    1.500000    3.094173    8.904976    1.978666
    1.600000    3.829430    6.415629    3.590412
    1.700000    5.645674    8.768741    4.669478
    1.800000    5.228144   11.373394    3.750181
    1.900000    4.616905   13.453185    3.354475
    2.000000    3.925782   11.866856    2.769860
    2.100000    3.430140    8.998505    2.773666
    2.200000    3.217783    6.024385    3.645072
    2.300000    3.188737    4.595071    4.140884
    2.400000    4.205569    4.484978    4.563988
    2.500000    5.188426    4.521223    5.022194
    2.600000    5.200534    4.462524    5.048538
    2.700000    5.452046    4.485098    4.531124
    2.800000    5.507622    4.282470    4.030517
    2.900000    5.459569    3.991609    3.909308
    3.000000    5.126733    3.483373    4.168034
    3.100000    4.652776    3.629653    4.552908
    3.200000    5.200468    4.276796    4.757703
    3.300000    5.914510    4.310621    4.920910
    3.400000    5.432015    4.217052    4.466135
    3.500000    4.990269    4.332828    4.251104
    3.600000    5.054142    4.022583    4.455151
    3.700000    5.206054    4.090249    4.934816
    3.800000    4.973590    4.618290    5.342784
    3.900000    5.167024    5.185697    5.559439
    4.000000    5.549155    5.482337    5.903230
    4.100000    5.980330    5.251780    5.607030
    4.200000    6.197471    5.642200    5.574137
    4.300000    6.322834    6.543814    5.861996
    4.400000    6.445949    6.759352    6.297102
    4.500000    6.461488    6.884313    6.988885
    4.600000    6.504521    7.056114    6.885753
    4.700000    6.331651    7.308279    6.558390
    4.800000    5.773539    7.461118    6.505757
    4.900000    5.617365    7.840816    6.678221
    5.000000    5.748536    8.548110    7.072802
    5.100000    5.591359    9.174878    7.110256
    5.200000    5.432457    8.188449    7.282023
    5.300000    5.141806    8.839291    7.407153
    5.400000    5.059575    9.838428    7.262189
    5.500000    5.418342   10.828473    7.403113
    5.600000    5.665667   12.071351    7.447748
    5.700000    5.727533   12.554617    7.249236
    5.800000    5.787358   12.278914    7.144013
    5.900000    5.909128   10.815548    7.232480
    6.000000    5.788581    8.583026    7.379988
    6.100000    5.701207    6.351322    7.170010
    6.200000    5.827865    5.671335    6.878461
    6.300000    5.674864    5.279955    6.451692
    6.400000    5.557169    4.523832    6.406398
    6.500000    5.540218    4.302446    6.342280
    6.600000    6.120697    4.283419    6.217613
    6.700000    5.965324    4.132612    6.154870
    6.800000    5.429602    4.148799    5.990096
    6.900000    5.305069    4.182945    5.961021
    7.000000    5.367142    4.233670    6.103205
    7.100000    5.176091    4.232689    6.108437
    7.200000    4.924421    4.217533    5.831134
    7.300000    4.785866    4.422349    5.467182
    7.400000    4.749283    4.959279    5.507760
    7.500000    4.946219    4.995562    5.637562
    7.600000    4.924574    4.346403    5.611198
    7.700000    4.666602    4.313820    5.566595
    7.800000    4.601361    4.914827    5.694345
    7.900000    4.520433    4.978291    5.913739
    8.000000    4.429378    4.447047    5.938773
    8.100000    4.516327    4.304208    5.917425
    8.200000    4.810618    4.343265    5.710131
    8.300000    5.081455    4.527279    5.586219
    8.400000    4.721020    4.290720    5.388269
    8.500000    4.679114    3.941633    5.369465
    8.600000    4.780235    3.906633    5.199629
    8.700000    4.887193    3.878976    5.127102
    8.800000    4.942269    4.022128    4.856760
    8.900000    4.650390    3.967270    4.590270
    9.000000    4.493005    4.057228    4.576761
    9.100000    4.242730    4.119371    4.506570
    9.200000    4.165133    4.229927    4.567734
    9.300000    4.423124    4.306248    4.559533
    9.400000    4.586447    3.948393    4.267457
    9.500000    4.672734    3.640680    4.274630
    9.600000    4.693985    3.573815    4.395536
    9.700000    4.305575    3.405134    4.276574
    9.800000    4.123249    3.231906    4.206553
    9.900000    4.138026    3.316157    4.275635
   10.000000    4.065826    3.490390    4.291664
   10.100000    3.854551    3.454885    3.983395
   10.200000    3.655211    3.362147    3.658771
   10.300000    3.531062    3.204429    3.409776
   10.500000    3.474347    3.102812    3.178543
   11.000000    3.297872    2.754932    2.897269
   11.500000    3.116810    2.375562    2.346160
   12.000000    2.338606    2.023437    2.069273
   12.500000    2.181629    1.657606    1.801586
   13.000000    1.825316    1.350112    1.526494
   13.500000    1.532959    1.319825    1.346608
   14.000000    1.246643    1.126820    1.120967
   14.500000    1.181593    1.093512    0.971550
   15.000000    0.872320    0.923091    0.863091
   15.500000    0.766804    0.786770    0.703591
   16.000000    0.734388    0.730735    0.644648
   16.500000    0.602608    0.656945    0.551287
   17.000000    0.547200    0.545704    0.533653
   17.500000    0.519175    0.481028    0.468779
   18.000000    0.453947    0.431532    0.407545
   18.500000    0.411100    0.388005    0.369109
   19.000000    0.366463    0.349969    0.328508
   19.500000    0.343173    0.322052    0.311069
   20.000000    0.300231    0.295252    0.269695
   20.500000    0.269738    0.263438    0.255454
   21.000000    0.250210    0.224771    0.228572
```

Every transition under 30 eV was moved up by the 0.431 eV that brings the gap to HSE06's, with its dipole kept, and ε₁ was found again. That takes the mean static permittivity from 9.04 to 8.10, with principal values from 6.90 to 9.30.

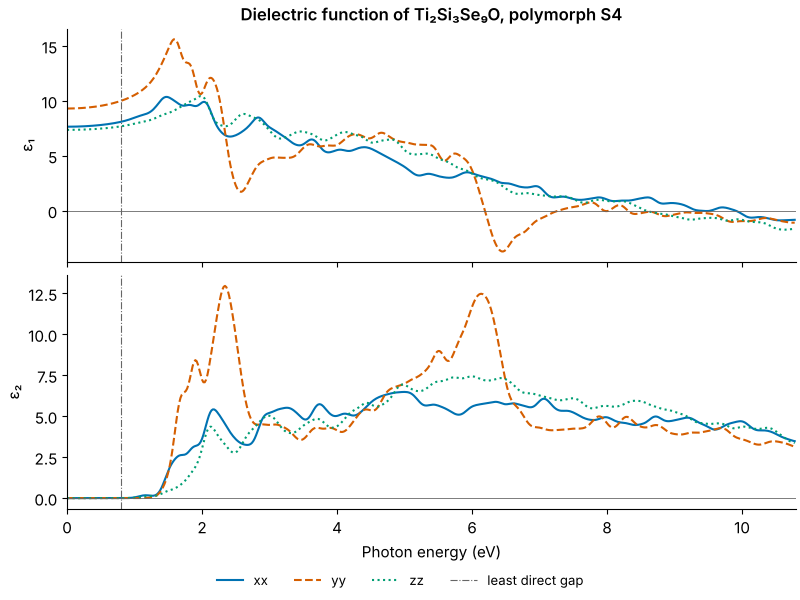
The real (top) and imaginary (bottom) diagonal parts of the dielectric tensor from independent transitions in r²SCAN+rVV10, moved up by 0.43 eV to HSE06's gap, smoothed by 0.05 eV.

The table gives the tensor that results, in the axes above, each value as a mean over 0.02 eV. The complex index is n + ik = √ε, the absorption coefficient is α = 4πk/λ, and the reflectance face on is |(√ε − 1)/(√ε + 1)|². In the table n, k and α are those of the mean of the tensor's diagonal, and R is the mean over its three principal polarisations.

| Energy (eV) | ε₁ xx | ε₁ yy | ε₁ zz | ε₁ xz | ε₂ xx | ε₂ yy | ε₂ zz | ε₂ xz | n | k | α (1/µm) | R (%) |
| --- | --- | --- | --- | --- | --- | --- | --- | --- | --- | --- | --- | --- |
| 0.0 | 7.65 | 9.30 | 7.36 | -0.59 | 0.00 | 0.00 | 0.00 | 0.00 | 2.847 | 0.000 | 0.00 | 22.9 |
| 0.1 | 7.65 | 9.31 | 7.36 | -0.59 | 0.00 | 0.00 | 0.00 | 0.00 | 2.848 | 0.000 | 0.00 | 22.9 |
| 0.2 | 7.67 | 9.34 | 7.38 | -0.59 | 0.00 | 0.00 | 0.00 | 0.00 | 2.851 | 0.000 | 0.00 | 23.0 |
| 0.3 | 7.70 | 9.39 | 7.40 | -0.60 | 0.00 | 0.00 | 0.00 | 0.00 | 2.857 | 0.000 | 0.00 | 23.1 |
| 0.4 | 7.74 | 9.46 | 7.43 | -0.61 | 0.00 | 0.00 | 0.00 | 0.00 | 2.865 | 0.000 | 0.00 | 23.2 |
| 0.5 | 7.80 | 9.55 | 7.47 | -0.62 | 0.00 | 0.00 | 0.00 | 0.00 | 2.877 | 0.000 | 0.00 | 23.3 |
| 0.6 | 7.88 | 9.67 | 7.53 | -0.64 | 0.00 | 0.00 | 0.00 | 0.00 | 2.891 | 0.000 | 0.00 | 23.5 |
| 0.7 | 7.97 | 9.81 | 7.60 | -0.66 | 0.00 | 0.00 | 0.00 | 0.00 | 2.909 | 0.000 | 0.00 | 23.7 |
| 0.8 | 8.09 | 10.00 | 7.68 | -0.69 | 0.00 | 0.00 | 0.00 | 0.00 | 2.931 | 0.000 | 0.00 | 24.0 |
| 0.9 | 8.25 | 10.23 | 7.79 | -0.73 | 0.00 | 0.00 | 0.00 | 0.00 | 2.959 | 0.000 | 0.00 | 24.3 |
| 1.0 | 8.47 | 10.52 | 7.93 | -0.81 | 0.03 | 0.00 | 0.02 | -0.01 | 2.996 | 0.003 | 0.03 | 24.8 |
| 1.1 | 8.69 | 10.90 | 8.08 | -0.88 | 0.15 | 0.00 | 0.08 | -0.09 | 3.037 | 0.013 | 0.15 | 25.3 |
| 1.2 | 8.85 | 11.42 | 8.19 | -0.87 | 0.18 | 0.01 | 0.13 | -0.12 | 3.080 | 0.018 | 0.22 | 25.8 |
| 1.3 | 9.31 | 12.17 | 8.40 | -0.98 | 0.11 | 0.07 | 0.12 | -0.06 | 3.156 | 0.016 | 0.21 | 26.6 |
| 1.4 | 10.20 | 13.33 | 8.71 | -1.29 | 0.51 | 0.42 | 0.26 | -0.23 | 3.279 | 0.061 | 0.86 | 28.0 |
| 1.5 | 10.42 | 14.68 | 8.88 | -1.28 | 1.79 | 1.39 | 0.47 | -0.74 | 3.370 | 0.181 | 2.75 | 29.1 |
| 1.6 | 9.99 | 16.17 | 9.16 | -0.98 | 2.40 | 4.03 | 0.57 | -0.95 | 3.448 | 0.339 | 5.49 | 30.1 |
| 1.7 | 9.45 | 13.74 | 9.50 | -0.63 | 2.69 | 6.85 | 0.86 | -1.01 | 3.341 | 0.518 | 8.93 | 29.9 |
| 1.8 | 9.75 | 13.74 | 9.91 | -0.52 | 2.74 | 6.38 | 1.30 | -0.96 | 3.376 | 0.515 | 9.39 | 30.3 |
| 1.9 | 9.37 | 11.74 | 10.11 | -0.05 | 3.26 | 9.27 | 1.84 | -0.78 | 3.306 | 0.724 | 13.95 | 30.8 |
| 2.0 | 9.98 | 10.20 | 10.68 | -0.45 | 3.36 | 6.66 | 2.92 | -0.09 | 3.274 | 0.659 | 13.35 | 30.2 |
| 2.1 | 9.65 | 12.43 | 9.41 | -1.10 | 5.27 | 7.78 | 4.62 | -0.71 | 3.357 | 0.877 | 18.67 | 31.7 |
| 2.2 | 7.79 | 11.72 | 7.94 | -0.57 | 5.44 | 10.55 | 4.01 | -1.32 | 3.199 | 1.042 | 23.23 | 30.9 |
| 2.3 | 7.02 | 9.00 | 7.73 | 0.21 | 4.82 | 13.13 | 3.50 | -1.13 | 3.048 | 1.173 | 27.34 | 30.9 |
| 2.4 | 6.70 | 4.50 | 7.69 | 0.17 | 4.09 | 12.62 | 2.93 | -0.31 | 2.773 | 1.181 | 28.72 | 29.9 |
| 2.5 | 6.84 | 2.07 | 8.35 | -0.25 | 3.57 | 9.97 | 2.67 | -0.29 | 2.612 | 1.034 | 26.20 | 29.1 |
| 2.6 | 7.22 | 1.54 | 8.91 | -0.32 | 3.27 | 6.83 | 3.36 | -0.28 | 2.578 | 0.870 | 22.93 | 27.5 |
| 2.7 | 7.69 | 2.77 | 8.65 | -0.57 | 3.21 | 4.92 | 4.04 | -0.24 | 2.639 | 0.769 | 21.03 | 25.1 |
| 2.8 | 8.60 | 4.02 | 8.42 | -0.66 | 3.70 | 4.41 | 4.40 | -0.36 | 2.754 | 0.757 | 21.49 | 25.3 |
| 2.9 | 8.26 | 4.51 | 8.01 | -0.98 | 5.07 | 4.54 | 4.91 | -0.35 | 2.773 | 0.873 | 25.67 | 26.1 |
| 3.0 | 7.55 | 4.78 | 7.30 | -1.28 | 5.17 | 4.43 | 5.09 | -0.90 | 2.712 | 0.902 | 27.44 | 25.5 |
| 3.1 | 7.23 | 4.86 | 6.61 | -0.93 | 5.40 | 4.54 | 4.76 | -1.46 | 2.661 | 0.921 | 28.94 | 25.1 |
| 3.2 | 6.82 | 4.81 | 6.56 | -0.50 | 5.48 | 4.35 | 4.14 | -1.48 | 2.618 | 0.889 | 28.83 | 24.5 |
| 3.3 | 6.33 | 4.79 | 6.85 | -0.45 | 5.54 | 4.13 | 3.94 | -1.46 | 2.599 | 0.873 | 29.20 | 24.2 |
| 3.4 | 5.95 | 5.03 | 7.19 | -0.21 | 5.23 | 3.61 | 4.04 | -1.73 | 2.596 | 0.826 | 28.47 | 23.8 |
| 3.5 | 5.96 | 5.76 | 7.22 | 0.25 | 4.76 | 3.52 | 4.45 | -1.60 | 2.638 | 0.805 | 28.54 | 24.2 |
| 3.6 | 6.59 | 6.15 | 7.05 | 0.29 | 4.91 | 4.08 | 4.67 | -1.40 | 2.703 | 0.842 | 30.74 | 25.2 |
| 3.7 | 6.27 | 5.84 | 6.74 | 0.46 | 5.80 | 4.36 | 4.90 | -1.36 | 2.677 | 0.938 | 35.16 | 25.8 |
| 3.8 | 5.37 | 5.89 | 6.32 | 0.58 | 5.63 | 4.19 | 4.65 | -1.17 | 2.593 | 0.930 | 35.81 | 25.0 |
| 3.9 | 5.29 | 5.95 | 6.55 | 0.59 | 5.08 | 4.34 | 4.26 | -1.03 | 2.589 | 0.881 | 34.82 | 24.5 |
| 4.0 | 5.56 | 5.91 | 6.94 | 0.57 | 4.97 | 4.12 | 4.35 | -0.93 | 2.621 | 0.855 | 34.67 | 24.5 |
| 4.1 | 5.53 | 6.44 | 7.22 | 0.57 | 5.21 | 3.99 | 4.76 | -0.87 | 2.674 | 0.870 | 36.15 | 25.2 |
| 4.2 | 5.39 | 6.92 | 7.05 | 0.49 | 5.04 | 4.44 | 5.28 | -0.80 | 2.699 | 0.911 | 38.80 | 25.8 |
| 4.3 | 5.69 | 7.00 | 6.86 | 0.43 | 5.06 | 5.02 | 5.44 | -0.88 | 2.723 | 0.950 | 41.41 | 26.3 |
| 4.4 | 5.81 | 6.73 | 6.66 | 0.54 | 5.42 | 5.46 | 5.83 | -0.99 | 2.728 | 1.021 | 45.54 | 27.1 |
| 4.5 | 5.68 | 6.50 | 6.12 | 0.69 | 5.87 | 5.33 | 5.76 | -0.90 | 2.685 | 1.053 | 48.01 | 27.1 |
| 4.6 | 5.35 | 7.04 | 6.29 | 0.67 | 6.14 | 5.41 | 5.51 | -0.86 | 2.708 | 1.050 | 48.98 | 27.3 |
| 4.7 | 5.02 | 7.11 | 6.42 | 0.80 | 6.29 | 6.32 | 5.79 | -0.88 | 2.729 | 1.124 | 53.54 | 28.3 |
| 4.8 | 4.72 | 6.61 | 6.54 | 0.90 | 6.40 | 6.71 | 6.09 | -0.68 | 2.710 | 1.180 | 57.43 | 28.8 |
| 4.9 | 4.36 | 6.34 | 6.27 | 0.69 | 6.46 | 6.85 | 6.84 | -0.62 | 2.687 | 1.250 | 62.08 | 29.3 |
| 5.0 | 4.01 | 6.23 | 5.47 | 0.78 | 6.50 | 6.96 | 6.97 | -0.86 | 2.629 | 1.295 | 65.61 | 29.4 |
| 5.1 | 3.52 | 6.11 | 5.11 | 1.06 | 6.43 | 7.26 | 6.65 | -0.79 | 2.578 | 1.315 | 67.97 | 29.4 |
| 5.2 | 3.13 | 6.00 | 5.13 | 1.21 | 5.96 | 7.38 | 6.51 | -0.58 | 2.540 | 1.303 | 68.68 | 29.1 |
| 5.3 | 3.34 | 5.98 | 5.21 | 1.15 | 5.59 | 7.74 | 6.58 | -0.30 | 2.555 | 1.299 | 69.77 | 28.9 |
| 5.4 | 3.36 | 6.06 | 5.14 | 0.96 | 5.73 | 8.23 | 6.98 | -0.26 | 2.584 | 1.350 | 73.91 | 29.6 |
| 5.5 | 3.13 | 5.18 | 4.72 | 0.92 | 5.66 | 9.26 | 7.14 | -0.35 | 2.538 | 1.448 | 80.73 | 30.4 |
| 5.6 | 3.03 | 4.31 | 4.55 | 0.97 | 5.49 | 8.40 | 7.16 | -0.44 | 2.451 | 1.431 | 81.22 | 29.7 |
| 5.7 | 2.98 | 5.26 | 4.26 | 1.22 | 5.24 | 8.44 | 7.40 | -0.51 | 2.483 | 1.415 | 81.72 | 29.7 |
| 5.8 | 3.22 | 5.11 | 3.85 | 1.55 | 5.04 | 9.64 | 7.32 | -0.21 | 2.494 | 1.470 | 86.44 | 30.5 |
| 5.9 | 3.55 | 4.74 | 3.74 | 1.48 | 5.25 | 10.42 | 7.33 | 0.29 | 2.516 | 1.524 | 91.12 | 31.1 |
| 6.0 | 3.41 | 3.81 | 3.37 | 1.10 | 5.63 | 11.75 | 7.47 | 0.50 | 2.504 | 1.654 | 100.59 | 32.6 |
| 6.1 | 3.20 | 1.92 | 3.00 | 0.84 | 5.71 | 12.55 | 7.32 | 0.39 | 2.414 | 1.766 | 109.21 | 33.7 |
| 6.2 | 3.03 | -0.18 | 2.87 | 0.81 | 5.78 | 12.40 | 7.16 | 0.24 | 2.299 | 1.837 | 115.45 | 34.6 |
| 6.3 | 2.89 | -2.37 | 2.76 | 0.87 | 5.86 | 11.38 | 7.19 | 0.23 | 2.158 | 1.887 | 120.49 | 35.8 |
| 6.4 | 2.56 | -3.68 | 2.51 | 0.95 | 5.88 | 9.30 | 7.35 | 0.23 | 1.999 | 1.879 | 121.91 | 36.9 |
| 6.5 | 2.51 | -3.72 | 2.00 | 0.98 | 5.67 | 6.95 | 7.27 | 0.41 | 1.857 | 1.785 | 117.62 | 36.8 |
| 6.6 | 2.40 | -2.58 | 1.63 | 0.93 | 5.83 | 5.76 | 7.00 | 0.51 | 1.830 | 1.693 | 113.23 | 35.2 |
| 6.7 | 2.18 | -2.17 | 1.50 | 0.82 | 5.70 | 5.47 | 6.53 | 0.66 | 1.792 | 1.646 | 111.77 | 34.0 |
| 6.8 | 2.09 | -1.89 | 1.63 | 0.65 | 5.60 | 4.72 | 6.40 | 0.70 | 1.763 | 1.580 | 108.91 | 32.9 |
| 6.9 | 2.21 | -1.15 | 1.54 | 0.48 | 5.49 | 4.31 | 6.39 | 0.71 | 1.779 | 1.517 | 106.08 | 30.9 |
| 7.0 | 2.25 | -0.75 | 1.42 | 0.30 | 5.97 | 4.34 | 6.26 | 0.56 | 1.813 | 1.522 | 107.99 | 30.5 |
| 7.1 | 1.48 | -0.49 | 1.36 | 0.38 | 6.11 | 4.16 | 6.17 | 0.29 | 1.778 | 1.542 | 110.95 | 30.5 |
| 7.2 | 1.16 | -0.15 | 1.27 | 0.63 | 5.57 | 4.14 | 6.04 | 0.34 | 1.741 | 1.507 | 109.98 | 29.5 |
| 7.3 | 1.28 | 0.05 | 1.30 | 0.65 | 5.30 | 4.17 | 5.95 | 0.50 | 1.746 | 1.473 | 108.95 | 28.6 |
| 7.4 | 1.26 | 0.22 | 1.31 | 0.61 | 5.36 | 4.19 | 6.03 | 0.59 | 1.762 | 1.474 | 110.53 | 28.4 |
| 7.5 | 1.05 | 0.33 | 1.08 | 0.60 | 5.24 | 4.25 | 6.12 | 0.71 | 1.745 | 1.492 | 113.39 | 28.7 |
| 7.6 | 0.97 | 0.45 | 0.76 | 0.39 | 5.00 | 4.23 | 5.96 | 0.87 | 1.709 | 1.482 | 114.17 | 28.3 |
| 7.7 | 1.04 | 0.70 | 0.70 | 0.21 | 4.81 | 4.32 | 5.56 | 0.76 | 1.700 | 1.441 | 112.43 | 27.3 |
| 7.8 | 1.15 | 0.81 | 0.98 | 0.17 | 4.75 | 4.78 | 5.45 | 0.71 | 1.741 | 1.433 | 113.29 | 27.1 |
| 7.9 | 1.25 | 0.23 | 1.01 | 0.08 | 4.86 | 5.10 | 5.61 | 0.64 | 1.745 | 1.488 | 119.11 | 28.4 |
| 8.0 | 1.00 | -0.15 | 0.87 | 0.11 | 4.98 | 4.53 | 5.65 | 0.53 | 1.682 | 1.502 | 121.79 | 29.0 |
| 8.1 | 0.84 | 0.32 | 0.84 | 0.16 | 4.74 | 4.22 | 5.56 | 0.55 | 1.667 | 1.452 | 119.20 | 27.7 |
| 8.2 | 0.93 | 0.61 | 0.89 | 0.11 | 4.60 | 4.70 | 5.64 | 0.60 | 1.711 | 1.455 | 120.94 | 27.6 |
| 8.3 | 0.91 | 0.03 | 0.82 | 0.03 | 4.58 | 5.08 | 5.84 | 0.55 | 1.701 | 1.520 | 127.83 | 29.1 |
| 8.4 | 0.99 | -0.36 | 0.50 | 0.07 | 4.43 | 4.60 | 5.96 | 0.47 | 1.642 | 1.522 | 129.56 | 29.5 |
| 8.5 | 1.12 | -0.23 | 0.22 | 0.11 | 4.51 | 4.35 | 5.94 | 0.54 | 1.631 | 1.512 | 130.29 | 29.2 |
| 8.6 | 1.26 | -0.08 | -0.07 | 0.02 | 4.65 | 4.29 | 5.76 | 0.53 | 1.625 | 1.507 | 131.37 | 29.1 |
| 8.7 | 1.02 | -0.13 | -0.17 | 0.04 | 5.06 | 4.49 | 5.61 | 0.46 | 1.628 | 1.553 | 136.94 | 30.2 |
| 8.8 | 0.60 | -0.47 | -0.30 | 0.14 | 4.84 | 4.40 | 5.45 | 0.47 | 1.555 | 1.573 | 140.32 | 31.0 |
| 8.9 | 0.69 | -0.51 | -0.36 | 0.18 | 4.66 | 4.03 | 5.40 | 0.65 | 1.523 | 1.542 | 139.07 | 30.5 |
| 9.0 | 0.70 | -0.32 | -0.55 | 0.00 | 4.75 | 3.91 | 5.27 | 0.78 | 1.514 | 1.533 | 139.86 | 30.1 |
| 9.1 | 0.60 | -0.22 | -0.62 | -0.17 | 4.84 | 3.85 | 5.14 | 0.75 | 1.506 | 1.531 | 141.25 | 30.1 |
| 9.2 | 0.37 | -0.12 | -0.83 | -0.29 | 4.95 | 3.99 | 4.97 | 0.68 | 1.491 | 1.555 | 144.96 | 30.7 |
| 9.3 | 0.04 | -0.23 | -0.80 | -0.37 | 4.76 | 4.00 | 4.64 | 0.58 | 1.440 | 1.550 | 146.14 | 30.9 |
| 9.4 | 0.01 | -0.18 | -0.68 | -0.42 | 4.53 | 4.01 | 4.59 | 0.48 | 1.432 | 1.527 | 145.53 | 30.4 |
| 9.5 | -0.07 | -0.25 | -0.66 | -0.42 | 4.34 | 4.11 | 4.51 | 0.34 | 1.416 | 1.527 | 146.98 | 30.6 |
| 9.6 | 0.15 | -0.33 | -0.64 | -0.35 | 4.13 | 4.19 | 4.56 | 0.28 | 1.419 | 1.512 | 147.14 | 30.2 |
| 9.7 | 0.34 | -0.61 | -0.79 | -0.35 | 4.32 | 4.33 | 4.58 | 0.28 | 1.426 | 1.545 | 151.93 | 31.1 |
| 9.8 | 0.22 | -1.02 | -0.95 | -0.35 | 4.55 | 4.09 | 4.36 | 0.22 | 1.376 | 1.574 | 156.38 | 32.6 |
| 9.9 | 0.03 | -1.01 | -0.77 | -0.35 | 4.64 | 3.69 | 4.22 | 0.14 | 1.350 | 1.550 | 155.52 | 32.3 |
| 10.0 | -0.30 | -0.93 | -0.81 | -0.21 | 4.74 | 3.60 | 4.39 | 0.03 | 1.345 | 1.578 | 159.97 | 32.9 |
| 10.1 | -0.66 | -0.96 | -1.00 | -0.07 | 4.44 | 3.46 | 4.32 | 0.18 | 1.282 | 1.588 | 162.52 | 33.7 |
| 10.2 | -0.60 | -0.88 | -1.04 | -0.16 | 4.13 | 3.27 | 4.21 | 0.28 | 1.249 | 1.549 | 160.15 | 33.0 |
| 10.3 | -0.56 | -0.67 | -1.06 | -0.22 | 4.15 | 3.27 | 4.24 | 0.28 | 1.265 | 1.536 | 160.40 | 32.4 |
| 10.4 | -0.72 | -0.67 | -1.31 | -0.28 | 4.10 | 3.45 | 4.33 | 0.26 | 1.258 | 1.575 | 166.04 | 33.4 |
| 10.5 | -0.87 | -0.85 | -1.64 | -0.30 | 3.93 | 3.48 | 4.09 | 0.21 | 1.198 | 1.600 | 170.23 | 35.0 |
| 10.6 | -0.88 | -0.96 | -1.74 | -0.33 | 3.70 | 3.39 | 3.76 | 0.18 | 1.144 | 1.582 | 169.98 | 35.5 |
| 10.7 | -0.85 | -1.09 | -1.70 | -0.30 | 3.58 | 3.27 | 3.47 | 0.11 | 1.103 | 1.559 | 169.11 | 35.7 |
| 11.0 | -0.79 | -1.07 | -1.50 | -0.34 | 3.44 | 3.05 | 3.14 | -0.01 | 1.068 | 1.503 | 167.60 | 34.9 |
| 11.5 | -0.75 | -1.24 | -1.57 | -0.15 | 3.32 | 2.66 | 2.78 | -0.01 | 0.991 | 1.472 | 171.56 | 35.8 |
| 12.0 | -1.35 | -1.18 | -1.48 | -0.14 | 3.02 | 2.34 | 2.26 | -0.04 | 0.876 | 1.450 | 176.38 | 37.9 |
| 12.5 | -1.29 | -1.26 | -1.34 | -0.08 | 2.25 | 1.96 | 2.02 | -0.07 | 0.759 | 1.369 | 173.39 | 38.9 |
| 13.0 | -1.19 | -1.08 | -1.25 | -0.03 | 2.17 | 1.61 | 1.77 | -0.07 | 0.714 | 1.297 | 170.86 | 38.4 |
| 13.5 | -1.25 | -0.90 | -1.14 | -0.07 | 1.77 | 1.33 | 1.49 | -0.03 | 0.627 | 1.220 | 166.89 | 39.3 |
| 14.0 | -1.11 | -0.79 | -1.01 | -0.06 | 1.50 | 1.29 | 1.33 | 0.01 | 0.596 | 1.152 | 163.49 | 38.4 |
| 14.5 | -0.93 | -0.67 | -0.88 | -0.08 | 1.25 | 1.12 | 1.13 | -0.02 | 0.549 | 1.061 | 155.96 | 37.6 |
| 15.0 | -0.97 | -0.61 | -0.80 | -0.05 | 1.12 | 1.11 | 0.95 | -0.09 | 0.515 | 1.028 | 156.30 | 38.6 |
| 15.5 | -0.72 | -0.60 | -0.69 | -0.03 | 0.88 | 0.92 | 0.85 | -0.06 | 0.468 | 0.943 | 148.12 | 38.6 |
| 16.0 | -0.60 | -0.48 | -0.58 | -0.01 | 0.76 | 0.80 | 0.69 | -0.02 | 0.436 | 0.862 | 139.84 | 37.9 |
| 16.5 | -0.51 | -0.43 | -0.48 | -0.01 | 0.72 | 0.72 | 0.64 | -0.04 | 0.429 | 0.809 | 135.37 | 36.5 |
| 17.0 | -0.42 | -0.40 | -0.38 | -0.01 | 0.59 | 0.64 | 0.55 | -0.02 | 0.398 | 0.744 | 128.22 | 36.6 |
| 17.5 | -0.30 | -0.31 | -0.29 | -0.02 | 0.56 | 0.54 | 0.54 | -0.02 | 0.402 | 0.679 | 120.47 | 33.8 |
| 18.0 | -0.25 | -0.23 | -0.24 | -0.02 | 0.52 | 0.47 | 0.46 | -0.02 | 0.388 | 0.625 | 114.10 | 33.1 |
| 18.5 | -0.19 | -0.16 | -0.17 | 0.00 | 0.45 | 0.43 | 0.40 | -0.03 | 0.376 | 0.563 | 105.64 | 32.0 |
| 19.0 | -0.14 | -0.11 | -0.12 | -0.01 | 0.40 | 0.38 | 0.36 | -0.02 | 0.372 | 0.509 | 97.96 | 30.6 |
| 19.5 | -0.08 | -0.04 | -0.04 | 0.01 | 0.36 | 0.34 | 0.32 | -0.02 | 0.382 | 0.449 | 88.74 | 27.6 |
| 20.0 | -0.02 | 0.00 | 0.00 | 0.00 | 0.34 | 0.31 | 0.31 | -0.01 | 0.395 | 0.403 | 81.75 | 25.1 |
| 20.5 | 0.03 | 0.05 | 0.06 | 0.00 | 0.30 | 0.29 | 0.27 | -0.01 | 0.408 | 0.349 | 72.58 | 22.4 |
| 21.0 | 0.07 | 0.09 | 0.10 | 0.00 | 0.26 | 0.26 | 0.25 | -0.01 | 0.422 | 0.306 | 65.19 | 20.3 |
| 21.5 | 0.11 | 0.14 | 0.13 | 0.00 | 0.25 | 0.22 | 0.22 | -0.01 | 0.439 | 0.262 | 57.16 | 17.9 |

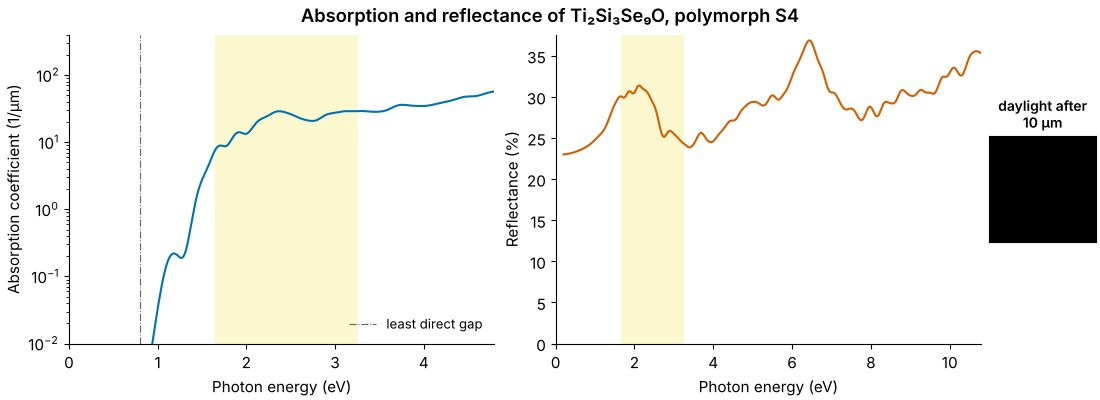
The absorption coefficient of the mean permittivity (left), and the reflectance face on as a mean over polarisations, smoothed by 0.05 eV (middle), moved up by 0.43 eV to HSE06's gap. Yellow marks the visible range. The square is the colour of daylight after 10 µm of the crystal, with no loss to reflection.

Daylight that has passed 10 µm of the crystal has the CIELAB coordinates L* 0, a* 0, b* 0, which is black. With no shift it has L* 0, a* 0, b* 0, which is black. Daylight and the eye are the CIE's standards, D65 and the observer of 1931.

These are the most prominent peaks of the mean ε₂ between bands below 11 eV, after smoothing by 0.1 eV. The shares are those of the transitions within 0.25 eV of each, by the shells on which they start and end.

| Energy (eV) | ε₂ | Largest shares |
| --- | --- | --- |
| 2.28 | 6.70 | Se p → Ti d 64%, Ti d → Ti d 12% and Se p → Se p 11% |
| 6.14 | 8.39 | Se p → Ti d 27%, Se p → Se p 21% and Se p → Si p 9% |

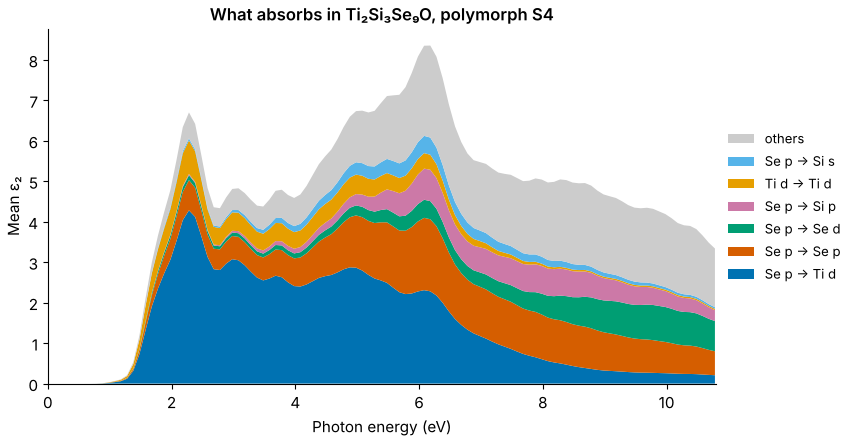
The mean ε₂, moved up by 0.43 eV to HSE06's gap, smoothed by 0.1 eV and split by the shells on which its transitions start and end. The shares are those at the coarser mesh's points, by the states' weights in the atoms' spheres.

#### Energy loss and films

A fast electron loses energy in proportion to −Im(1/ε), which peaks at a plasmon, where ε₁ passes through zero. A peak at which ε₁ stays far from zero comes from transitions between bands, and the main plasmon can lie above the range shown. Local fields, which are left out, move such peaks, and transitions above 30 eV count here only by their static part. The curve is highest near the end of its range, and isn't reliable there, since local fields can damp such a rise strongly and the calculated bands are running out.

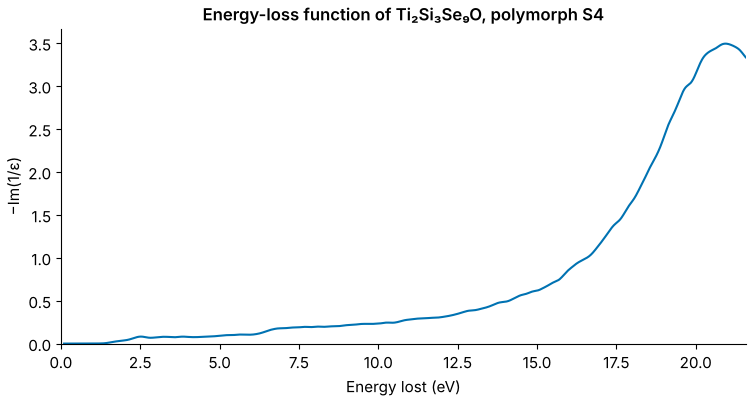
The loss function of the mean permittivity, as fast electrons would see it at small angles, moved up by 0.43 eV to HSE06's gap, smoothed by 0.1 eV.

A free-standing film of thickness d passes the share |(1 − r²) e^(iδ) / (1 − r² e^(2iδ))|² of the light, with r = (√ε − 1)/(√ε + 1) and δ = 2π √ε d/λ. The table gives it in %, for the mean permittivity.

| Wavelength (nm) | 50 nm | 200 nm | 1000 nm |
| --- | --- | --- | --- |
| 193 | 0.2 | 0.0 | 0.0 |
| 248 | 2.4 | 0.0 | 0.0 |
| 355 | 15.9 | 0.2 | 0.0 |
| 405 | 14.8 | 0.2 | 0.0 |
| 486 | 17.0 | 0.5 | 0.0 |
| 589 | 16.0 | 1.1 | 0.0 |
| 656 | 19.2 | 3.4 | 0.0 |
| 1064 | 45.8 | 67.8 | 43.5 |
| 1550 | 65.6 | 55.4 | 59.8 |
| 2500 | 83.3 | 38.9 | 48.8 |

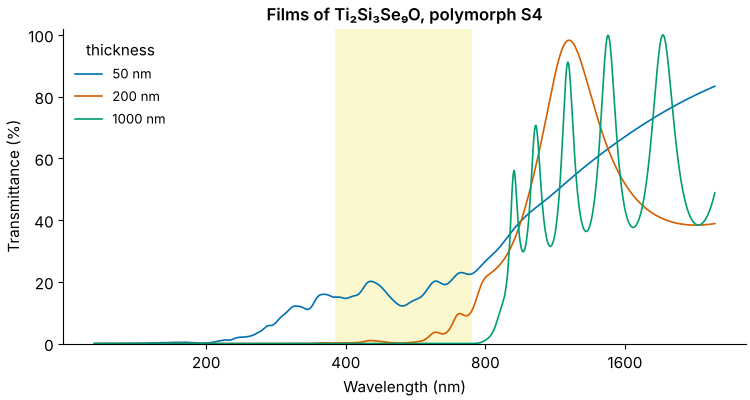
The transmittance of free-standing films of fine grains, with their interference fringes, moved up by 0.43 eV to HSE06's gap. Yellow marks the visible range.

#### Refractive index

Under the gap the principal indices are the roots of the tensor's eigenvalues, and the birefringence is the greatest less the least. The lattice's part, which lowers the index in the infrared, is left out.

| Wavelength (nm) | Least | Middle | Greatest | Mean | Birefringence |
| --- | --- | --- | --- | --- | --- |
| 2500 | 2.645 | 2.877 | 3.089 | 2.870 | 0.445 |
| 5000 | 2.631 | 2.855 | 3.059 | 2.848 | 0.428 |

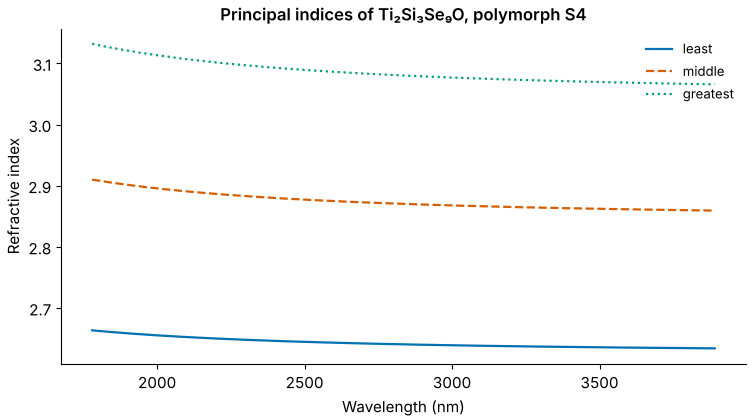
The three principal refractive indices where the crystal doesn't absorb by direct transitions, moved up by 0.43 eV to HSE06's gap. The lattice's part is left out.

Up to 0.60 eV the mean permittivity fits Sellmeier's form n² = 5.2196 + 2.8838 λ²/(λ² − 0.34534), with λ in µm, and misses by 3.0e-05 as a root mean square. From it come the group index, n − λ dn/dλ, and the dispersion of the group velocity, λ³/(2πc²) d²n/dλ². The lattice's part, which turns the dispersion negative in the infrared, is left out.

| Wavelength (nm) | Index | Group index | Dispersion (fs²/mm) |
| --- | --- | --- | --- |
| 2500 | 2.876 | 2.938 | 883 |

#### Excitons

The gap is indirect, so this is the exciton between the two band edges, and not the one that light makes directly. The band structure's run gave the edges' curvatures along x, y and z, as inverse masses in units of the free electron's: 0.010, 1.879, 0.000 for holes and 0.031, 3.003, 0.136 for electrons. Their means are 0.630 and 1.057, so the reduced mass is μ = 1/(0.630 + 1.057) = 0.593. With the electronic permittivity ε = 8.10, the hydrogen model binds an exciton by 13.606 eV × μ/ε² = 123 meV, at a radius of 0.529 Å × ε/μ = 7.2 Å. That radius is under 8 Å, the least at which the model is trusted here, so the number only says that the exciton is tightly bound.

#### As a solar absorber

A film of thickness d with a mirror behind it absorbs the share 1 − exp(−2αd) of each energy in the standard spectrum AM1.5G (ASTM G173, 1000 W/m²), which gives its short-circuit current J. Its dark current is taken as the emission of a perfect absorber with its gap of 0.7962 eV, without spin–orbit coupling, at 300 K: J₀ = 2πq (kT)³ (x² + 2x + 2) exp(−x)/(h³c²) = 1.17e-08 mA/cm², with q the electron's charge and x the gap over kT. So a weak edge lowers the current, and isn't allowed to raise the open-circuit voltage, V = kT ln(J/J₀ + 1)/q. The efficiency is the greatest power on the diode's curve, J × V × the fill factor, over the sunlight's. All the sunlight above the gap would give 54.7 mA/cm² and 25.9%, which is Shockley and Queisser's limit. Defects, reflection and transport are left out.

| Thickness (nm) | J (mA/cm²) | Share of the light above the gap (%) | V (V) | Fill factor | Efficiency (%) |
| --- | --- | --- | --- | --- | --- |
| 50 | 22.03 | 40 | 0.552 | 0.817 | 9.9 |
| 100 | 27.38 | 50 | 0.558 | 0.818 | 12.5 |
| 200 | 31.13 | 57 | 0.561 | 0.819 | 14.3 |
| 500 | 34.95 | 64 | 0.564 | 0.820 | 16.2 |
| 1000 | 37.85 | 69 | 0.566 | 0.820 | 17.6 |
| 2000 | 41.12 | 75 | 0.568 | 0.821 | 19.2 |
| 5000 | 45.59 | 83 | 0.571 | 0.821 | 21.4 |

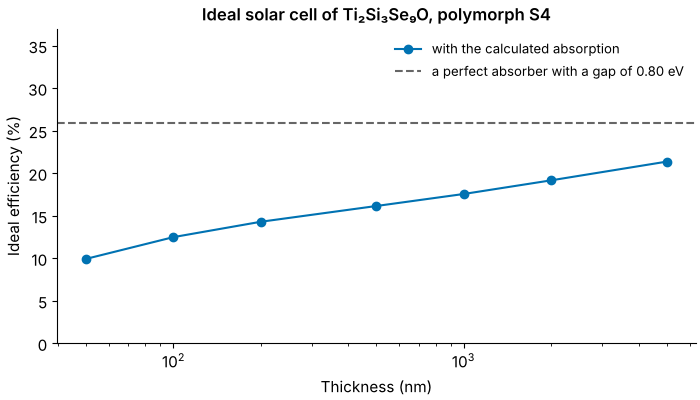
An ideal solar cell's efficiency against the film's thickness, with two passes of the light and a perfect absorber's dark current.

#### Error bars

Each value was found again from the coarser mesh's spectrum, and with the gap raised by its own error bar. Its error bar is the root of the sum of the two changes' squares. That covers the sampling of the Brillouin zone alone. The last column has each value with r²SCAN+rVV10's own gap, and so shows how much it hangs on the functional. Neither covers excitons, local fields or the lattice's motion.

|  | Finer mesh | Coarser mesh | Gap raised by its error bar | ± | With no shift |
| --- | --- | --- | --- | --- | --- |
| Mean electronic permittivity after the shift | 8.103 | 7.971 | 8.049 | 0.144 | 9.041 |
| Least principal permittivity | 6.900 | 6.910 | 6.862 | 0.039 | 7.524 |
| Greatest principal permittivity | 9.302 | 8.865 | 9.230 | 0.443 | 10.551 |
| Mean index at 2500 nm | 2.8704 | 2.8481 | 2.8598 | 0.0247 | – |
| Birefringence at 2500 nm without local fields | 0.4447 | 0.3677 | 0.4392 | 0.0772 | – |
| Energy at which absorption first reaches 1 per µm (eV) | 1.409 | 1.386 | 1.438 | 0.037 | 1.005 |
| Absorption 0.5 eV above the least direct gap (1/µm) | 0.20 | 0.66 | 0.21 | 0.45 | 0.13 |
| Absorption 1 eV above the least direct gap (1/µm) | 9.30 | 9.76 | 9.44 | 0.48 | 6.92 |
| Ideal solar efficiency of a 500 nm film (%) | 16.15 | 16.87 | 16.57 | 0.83 | 5.59 |
| Ideal solar efficiency of a 2 µm film (%) | 19.17 | 19.43 | 19.79 | 0.67 | 6.35 |
| Solar limit of a perfect absorber with the same gap (%) | 25.88 | 25.88 | 26.45 | 0.56 | 7.97 |
| Reflectance at 589 nm (%) | 31.69 | 30.15 | 31.50 | 1.56 | 28.84 |

The error bar of HSE06's gaps is the 0.0300 eV between its two meshes, and covers the mesh alone.

#### Limits

The shift rests on HSE06. Another hybrid can give another gap, which the error bars don't cover.

The exciton's radius is too small for the hydrogen model, so its binding is only a rough size.

Local fields differ between the axes, so they can change the birefringence by far more than its error bar here. A self-consistent response to a field includes them, and this spectrum doesn't.

Gaussians at a few k-points give the absorption just above the edge as separate bumps, and what they spill under the least direct gap is cut from ε₂ but kept in ε₁. So the onset and any thin film's efficiency are rough.



## Carrier masses of Ti2Si3Se9O (S4)

The bands are VASP's, in r²SCAN, with a Hubbard U where the polymorph has one.

The values are those of state S4, which stands for the polymorph.

### The bands

The cell, in Å, is the one relaxed in r²SCAN+rVV10, with 45 atoms. Tensors below are in its Cartesian frame, directions in square brackets are the nearest short multiples of its vectors, within 8°, and k-points are fractions of its reciprocal vectors.

```
    0.0000    -3.5672     0.0000
  -14.1227     1.7836     0.0108
   -3.7961     1.7836   -21.4563
```

The density was found in r²SCAN without spin–orbit coupling, in VASP, with plane waves to 500 eV on a 7×2×2 mesh. rVV10, which serves the forces, is left out.

VASP printed these iterations, with the energy, its change and the residuals:

```
       N       E                     dE             d eps       ncg     rms          rms(c)
DAV:   1    -0.621590352790E+03   -0.62159E+03   -0.10374E+01 10000   0.218E+01    0.930E+00
DAV:   2    -0.621466673050E+03    0.12368E+00   -0.77549E+00 10600   0.269E+01    0.116E+01
DAV:   3    -0.619420421185E+03    0.20463E+01   -0.21871E+00  9672   0.229E+01    0.347E+00
DAV:   4    -0.619520158221E+03   -0.99737E-01   -0.70016E-01 11328   0.576E+00    0.206E+00
DAV:   5    -0.619505769605E+03    0.14389E-01   -0.27171E-01 10472   0.372E+00    0.101E+00
DAV:   6    -0.619479595755E+03    0.26174E-01   -0.75229E-02 10504   0.191E+00    0.306E-01
DAV:   7    -0.619480192816E+03   -0.59706E-03   -0.33541E-02 11176   0.711E-01    0.153E-01
DAV:   8    -0.619480260235E+03   -0.67418E-04   -0.45670E-03 10448   0.457E-01    0.110E-01
DAV:   9    -0.619480155244E+03    0.10499E-03   -0.65784E-04  8432   0.223E-01    0.504E-02
DAV:  10    -0.619480181964E+03   -0.26721E-04   -0.24377E-04  5768   0.969E-02    0.211E-02
DAV:  11    -0.619480195707E+03   -0.13743E-04   -0.60625E-05  4992   0.897E-02    0.138E-02
DAV:  12    -0.619480197189E+03   -0.14821E-05   -0.42829E-05  4920   0.731E-02
   1 F= -.61948020E+03 E0= -.61948020E+03  d E =-.193484E-13
```

Transport needs the bands' slopes within a few kT of each edge, which a uniform mesh smooths over where a valley is narrow. So the levels were found on a 12×4×2 mesh, and its spacing was then halved, up to three times, wherever a band bends sharply near an edge. That gave 96 distinct k-points, 52 of them on the uniform mesh. 17 valence and 14 conduction bands come within 1.2 eV of the edges, and BoltzTraP2 fitted each by a Fourier series that reaches 103 Å in real space. The density, the levels and the fit took 10359 s on 16 CPUs (AMD EPYC).

These are the levels in eV that VASP returned at those k-points, beginning with the nearest to either edge. V1 is the highest valence level and C1 the lowest conduction level.

| k | V3 | V2 | V1 | C1 | C2 | C3 |
| --- | --- | --- | --- | --- | --- | --- |
| (0, 0.5, 0) | 3.0374 | 3.2276 | 3.2448 | 3.6114 | 3.7459 | 3.8003 |
| (0, 0, 0.5) | 3.0446 | 3.2311 | 3.2452 | 3.6184 | 3.7425 | 3.8016 |
| (0, 0, 0) | 3.0446 | 3.2312 | 3.2451 | 3.6140 | 3.7472 | 3.7997 |
| (0, 0, 0.25) | 3.0446 | 3.2311 | 3.2451 | 3.6162 | 3.7448 | 3.8007 |
| (0, 0.125, −0.25) | 3.0435 | 3.2306 | 3.2451 | 3.6157 | 3.7446 | 3.8009 |
| (0, 0.125, 0) | 3.0435 | 3.2306 | 3.2450 | 3.6137 | 3.7469 | 3.7998 |
| (0, 0.125, 0.25) | 3.0435 | 3.2307 | 3.2450 | 3.6160 | 3.7447 | 3.8005 |
| (0, 0.125, 0.5) | 3.0435 | 3.2306 | 3.2450 | 3.6182 | 3.7423 | 3.8015 |
| (0, 0.25, 0) | 3.0410 | 3.2294 | 3.2449 | 3.6128 | 3.7465 | 3.8000 |
| (0, 0.25, 0.5) | 3.0410 | 3.2294 | 3.2449 | 3.6175 | 3.7419 | 3.8013 |
| (0, 0.25, −0.25) | 3.0410 | 3.2293 | 3.2449 | 3.6149 | 3.7441 | 3.8010 |
| (0, 0.375, 0) | 3.0385 | 3.2281 | 3.2448 | 3.6118 | 3.7461 | 3.8002 |
| (0, 0.25, 0.25) | 3.0410 | 3.2294 | 3.2448 | 3.6154 | 3.7443 | 3.8004 |
| (0, 0.375, −0.25) | 3.0385 | 3.2281 | 3.2448 | 3.6142 | 3.7438 | 3.8010 |
| (0, 0.375, 0.25) | 3.0385 | 3.2282 | 3.2447 | 3.6145 | 3.7439 | 3.8005 |
| (0, 0.375, 0.5) | 3.0385 | 3.2282 | 3.2447 | 3.6169 | 3.7416 | 3.8012 |
| (0, 0.5, 0.25) | 3.0374 | 3.2276 | 3.2447 | 3.6140 | 3.7437 | 3.8007 |
| (0, 0.5, 0.5) | 3.0374 | 3.2277 | 3.2446 | 3.6166 | 3.7415 | 3.8011 |
| (0.042, 0, 0) | 3.0013 | 3.1943 | 3.2075 | 3.6722 | 3.8006 | 3.8631 |
| (0.042, −0.125, −0.25) | 3.0007 | 3.1942 | 3.2074 | 3.6741 | 3.7990 | 3.8636 |
| (0.042, 0, 0.25) | 3.0012 | 3.1947 | 3.2073 | 3.6747 | 3.7986 | 3.8638 |
| (0.042, 0, −0.25) | 3.0011 | 3.1948 | 3.2073 | 3.6740 | 3.7991 | 3.8637 |
| (0.042, 0.125, 0.25) | 3.0001 | 3.1940 | 3.2073 | 3.6746 | 3.7984 | 3.8638 |
| (0.042, −0.125, 0) | 3.0005 | 3.1944 | 3.2073 | 3.6719 | 3.8007 | 3.8632 |
| (0.042, 0.125, 0) | 2.9999 | 3.1943 | 3.2072 | 3.6717 | 3.8006 | 3.8632 |
| (0.042, −0.25, −0.25) | 2.9985 | 3.1935 | 3.2071 | 3.6735 | 3.7988 | 3.8637 |
| (0.042, −0.125, 0.5) | 3.0004 | 3.1948 | 3.2071 | 3.6765 | 3.7969 | 3.8643 |
| (0.042, 0, 0.5) | 3.0010 | 3.1952 | 3.2070 | 3.6766 | 3.7970 | 3.8644 |
| (0.042, 0.125, 0.5) | 2.9998 | 3.1946 | 3.2070 | 3.6763 | 3.7969 | 3.8644 |
| (0.042, 0.25, 0.25) | 2.9976 | 3.1932 | 3.2070 | 3.6739 | 3.7982 | 3.8639 |
| (0.042, −0.25, 0.5) | 2.9984 | 3.1937 | 3.2070 | 3.6761 | 3.7966 | 3.8644 |
| (0.042, −0.125, 0.25) | 3.0003 | 3.1950 | 3.2070 | 3.6743 | 3.7987 | 3.8639 |
| (0.042, 0.125, −0.25) | 2.9997 | 3.1949 | 3.2069 | 3.6735 | 3.7992 | 3.8638 |
| (0.042, 0.25, 0.5) | 2.9975 | 3.1934 | 3.2069 | 3.6758 | 3.7966 | 3.8644 |
| (0.042, −0.375, 0.5) | 2.9961 | 3.1926 | 3.2068 | 3.6755 | 3.7964 | 3.8644 |
| (0.042, −0.25, 0) | 2.9981 | 3.1942 | 3.2068 | 3.6711 | 3.8007 | 3.8633 |
| (0.042, 0.25, 0) | 2.9973 | 3.1939 | 3.2067 | 3.6708 | 3.8008 | 3.8634 |
| (0.042, 0.375, 0.5) | 2.9954 | 3.1924 | 3.2067 | 3.6753 | 3.7963 | 3.8645 |
| (0.042, −0.375, −0.25) | 2.9959 | 3.1929 | 3.2067 | 3.6727 | 3.7988 | 3.8638 |
| (0.042, −0.25, 0.25) | 2.9981 | 3.1944 | 3.2067 | 3.6736 | 3.7987 | 3.8641 |
| (0.042, 0.25, −0.25) | 2.9972 | 3.1941 | 3.2066 | 3.6727 | 3.7992 | 3.8640 |
| (0.042, 0.375, 0.25) | 2.9953 | 3.1926 | 3.2066 | 3.6732 | 3.7982 | 3.8640 |
| (0.042, 0.5, 0.5) | 2.9948 | 3.1921 | 3.2066 | 3.6752 | 3.7962 | 3.8645 |
| (0.042, −0.375, 0.25) | 2.9957 | 3.1932 | 3.2066 | 3.6729 | 3.7985 | 3.8642 |
| (0.042, 0.375, −0.25) | 2.9950 | 3.1930 | 3.2065 | 3.6721 | 3.7990 | 3.8640 |
| (0.042, 0.5, 0.25) | 2.9945 | 3.1925 | 3.2065 | 3.6728 | 3.7983 | 3.8641 |
| (0.042, 0.5, −0.25) | 2.9945 | 3.1926 | 3.2065 | 3.6721 | 3.7989 | 3.8640 |
| (0.042, 0.375, 0) | 2.9950 | 3.1932 | 3.2064 | 3.6700 | 3.8008 | 3.8635 |
| (0.042, 0.5, 0) | 2.9943 | 3.1929 | 3.2064 | 3.6697 | 3.8009 | 3.8635 |
| (0.042, −0.375, 0) | 2.9956 | 3.1935 | 3.2064 | 3.6702 | 3.8008 | 3.8635 |
| (0.083, 0.5, 0) | 2.8843 | 3.0979 | 3.1112 | 3.7977 | 3.9153 | 4.0009 |
| (0.083, 0.25, 0.5) | 2.8880 | 3.0993 | 3.1100 | 3.8029 | 3.9141 | 3.9973 |
| (0.083, −0.25, 0.5) | 2.8888 | 3.1001 | 3.1099 | 3.8032 | 3.9136 | 3.9969 |
| (0.083, 0, 0) | 2.8905 | 3.1017 | 3.1091 | 3.7998 | 3.9103 | 4.0022 |
| (0.083, 0.25, 0) | 2.8869 | 3.1017 | 3.1081 | 3.7987 | 3.9131 | 4.0018 |
| (0.083, 0, 0.5) | 2.8884 | 3.1042 | 3.1078 | 3.8031 | 3.9144 | 3.9948 |
| (0.083, −0.25, 0) | 2.8876 | 3.1030 | 3.1077 | 3.7989 | 3.9124 | 4.0014 |
| (0.083, 0.5, 0.5) | 2.8887 | 3.1007 | 3.1066 | 3.8030 | 3.9134 | 3.9993 |
| (0.5, 0.5, 0) | 2.3298 | 2.5025 | 2.5204 | 3.7514 | 3.9163 | 3.9246 |
| (0.5, 0, 0.5) | 2.3299 | 2.5026 | 2.5203 | 3.7515 | 3.9164 | 3.9244 |
| (0.5, 0.25, 0) | 2.3343 | 2.5046 | 2.5172 | 3.7516 | 3.9174 | 3.9249 |
| (0.5, 0.25, 0.5) | 2.3343 | 2.5046 | 2.5172 | 3.7516 | 3.9175 | 3.9249 |
| (0.5, 0.5, 0.5) | 2.3294 | 2.4961 | 2.5272 | 3.7517 | 3.9185 | 3.9253 |
| (0.5, 0, 0) | 2.3294 | 2.4962 | 2.5272 | 3.7518 | 3.9187 | 3.9251 |
| (0.25, 0.25, 0) | 2.4424 | 2.6219 | 2.6934 | 3.7944 | 3.9796 | 3.9865 |
| (0.25, 0.5, 0) | 2.4449 | 2.6222 | 2.6928 | 3.7944 | 3.9779 | 3.9885 |
| (0.25, 0.5, 0.5) | 2.4367 | 2.6220 | 2.6949 | 3.7944 | 3.9777 | 3.9878 |
| (0.25, 0.25, 0.5) | 2.4393 | 2.6224 | 2.6943 | 3.7945 | 3.9763 | 3.9893 |
| (0.25, 0, 0) | 2.4342 | 2.6285 | 2.6857 | 3.7964 | 3.9745 | 3.9973 |
| (0.25, −0.25, 0) | 2.4357 | 2.6283 | 2.6851 | 3.7966 | 3.9768 | 3.9951 |
| (0.25, −0.25, 0.5) | 2.4336 | 2.6297 | 2.6855 | 3.7967 | 3.9749 | 3.9965 |
| (0.25, 0, 0.5) | 2.4349 | 2.6296 | 2.6849 | 3.7969 | 3.9774 | 3.9942 |
| (0.333, 0, 0) | 2.3075 | 2.4814 | 2.5286 | 3.8254 | 3.9692 | 3.9897 |
| (0.333, 0.25, 0) | 2.3058 | 2.4691 | 2.5318 | 3.8257 | 3.9704 | 3.9958 |
| (0.333, 0.5, 0.5) | 2.3083 | 2.4721 | 2.5315 | 3.8257 | 3.9689 | 3.9949 |
| (0.333, −0.25, 0) | 2.3053 | 2.4854 | 2.5257 | 3.8257 | 3.9698 | 3.9875 |
| (0.333, −0.25, 0.5) | 2.3082 | 2.4853 | 2.5251 | 3.8259 | 3.9692 | 3.9878 |
| (0.333, 0.5, 0) | 2.3026 | 2.4729 | 2.5287 | 3.8260 | 3.9708 | 3.9938 |
| (0.333, 0.25, 0.5) | 2.3052 | 2.4693 | 2.5310 | 3.8261 | 3.9696 | 3.9962 |
| (0.333, 0, 0.5) | 2.3055 | 2.4821 | 2.5248 | 3.8264 | 3.9697 | 3.9894 |
| (0.417, −0.25, 0) | 2.3012 | 2.4724 | 2.4975 | 3.8305 | 3.9263 | 3.9528 |
| (0.417, −0.25, 0.5) | 2.3032 | 2.4739 | 2.4959 | 3.8305 | 3.9268 | 3.9526 |
| (0.417, 0, 0) | 2.2956 | 2.4694 | 2.4988 | 3.8323 | 3.9234 | 3.9558 |
| (0.417, 0, 0.5) | 2.2981 | 2.4705 | 2.4963 | 3.8327 | 3.9244 | 3.9548 |
| (0.417, 0.5, 0.5) | 2.2934 | 2.4687 | 2.4969 | 3.8336 | 3.9213 | 3.9581 |
| (0.417, 0.5, 0) | 2.2951 | 2.4665 | 2.4979 | 3.8339 | 3.9226 | 3.9565 |
| (0.417, 0.25, 0) | 2.2928 | 2.4632 | 2.4976 | 3.8357 | 3.9193 | 3.9599 |
| (0.417, 0.25, 0.5) | 2.2946 | 2.4652 | 2.4953 | 3.8358 | 3.9194 | 3.9602 |
| (0.167, 0.5, 0) | 2.6418 | 2.8319 | 2.8848 | 3.8764 | 4.0354 | 4.0647 |
| (0.167, 0.25, 0) | 2.6458 | 2.8347 | 2.8806 | 3.8765 | 4.0355 | 4.0691 |
| (0.167, 0.5, 0.5) | 2.6613 | 2.8369 | 2.8755 | 3.8765 | 4.0363 | 4.0655 |
| (0.167, 0.25, 0.5) | 2.6471 | 2.8359 | 2.8800 | 3.8770 | 4.0354 | 4.0635 |
| (0.167, −0.25, 0) | 2.6309 | 2.8381 | 2.8801 | 3.8772 | 4.0345 | 4.0689 |
| (0.167, 0, 0) | 2.6336 | 2.8416 | 2.8762 | 3.8773 | 4.0348 | 4.0651 |
| (0.167, −0.25, 0.5) | 2.6330 | 2.8407 | 2.8778 | 3.8778 | 4.0346 | 4.0642 |
| (0.167, 0, 0.5) | 2.6206 | 2.8408 | 2.8801 | 3.8782 | 4.0337 | 4.0680 |

BoltzTraP2 returned 3.2452 eV for the valence band's top and 3.6114 eV for the conduction band's bottom. Their difference is a gap of 0.366 eV, against 0.365 eV in the run that relaxed the cell, which had rVV10 and other settings. A semilocal gap is too narrow, and a hybrid functional widens it by mixing in exact exchange. In separate runs in our DFT code, the dielectric-dependent hybrid of r²SCAN made this state's gap 0.619 eV wider than r²SCAN did, so for transport the two sides were moved that much further apart. That matters only for carriers that heat excites across it, and leaves the masses as they are.

A series can swing between its points, so 24 further k-points beside the edges were calculated and kept out of the fit:

| k | V1 calculated | V1 fitted | C1 calculated | C1 fitted |
| --- | --- | --- | --- | --- |
| (−0.002, 0.011, 0.035) | 3.2450 | 3.2450 | 3.6143 | 3.6143 |
| (0.013, −0.028, 0.026) | 3.2412 | 3.2413 | 3.6203 | 3.6200 |
| (0.008, 0.071, −0.095) | 3.2436 | 3.2436 | 3.6166 | 3.6165 |
| (0.034, −0.057, −0.176) | 3.2196 | 3.2197 | 3.6551 | 3.6547 |
| (−0.002, 0.011, −0.464) | 3.2450 | 3.2451 | 3.6186 | 3.6185 |
| (0.013, −0.028, −0.474) | 3.2412 | 3.2413 | 3.6246 | 3.6244 |
| (0.008, 0.071, 0.405) | 3.2436 | 3.2436 | 3.6204 | 3.6203 |
| (0.034, −0.057, 0.324) | 3.2193 | 3.2194 | 3.6574 | 3.6570 |
| (−0.002, 0.261, 0.035) | 3.2448 | 3.2448 | 3.6130 | 3.6130 |
| (0.013, 0.222, 0.026) | 3.2410 | 3.2411 | 3.6192 | 3.6190 |
| (0.008, 0.321, −0.095) | 3.2434 | 3.2433 | 3.6148 | 3.6147 |
| (0.034, 0.193, −0.176) | 3.2190 | 3.2191 | 3.6540 | 3.6536 |
| (−0.002, 0.261, −0.464) | 3.2447 | 3.2448 | 3.6176 | 3.6175 |
| (0.013, 0.222, −0.474) | 3.2410 | 3.2410 | 3.6238 | 3.6236 |
| (0.008, 0.321, 0.405) | 3.2433 | 3.2433 | 3.6192 | 3.6191 |
| (0.034, 0.193, 0.324) | 3.2193 | 3.2194 | 3.6571 | 3.6567 |
| (−0.002, −0.489, 0.035) | 3.2446 | 3.2447 | 3.6117 | 3.6117 |
| (0.013, 0.472, 0.026) | 3.2408 | 3.2408 | 3.6177 | 3.6175 |
| (0.008, −0.429, −0.095) | 3.2433 | 3.2432 | 3.6144 | 3.6143 |
| (0.034, 0.443, −0.176) | 3.2188 | 3.2187 | 3.6528 | 3.6523 |
| (−0.002, −0.489, −0.464) | 3.2445 | 3.2445 | 3.6168 | 3.6168 |
| (0.013, 0.472, −0.474) | 3.2408 | 3.2408 | 3.6228 | 3.6226 |
| (0.008, −0.429, 0.405) | 3.2432 | 3.2432 | 3.6186 | 3.6186 |
| (0.034, 0.443, 0.324) | 3.2189 | 3.2189 | 3.6558 | 3.6554 |

Over all the bands, weighted by how near each level is to its edge, the root mean square miss is 0.2 meV. The series doesn't overshoot the calculated edges.

### Valleys and band edges

A valley is a minimum of a band's distance from the gap. Minima with a barrier of under 15 meV between them count as one valley, which is placed at a point of symmetry if it holds one, and its depth is that of its lowest point. These lie within 0.3 eV of their edge. Copies are those that symmetry makes, less any that are joined in that way, and more copies or bands hold more carriers at the same energy.

| Carriers | k | Depth (eV) | Copies | Bands |
| --- | --- | --- | --- | --- |
| holes | (0, 0, 0.5) | 0.000 | 1 | 1 |
| holes | (0, 0, 0) | 0.014 | 1 | 1 |
| holes | (0, 0, 0.5) | 0.201 | 1 | 1 |
| electrons | (0, 0.5, 0) | 0.000 | 1 | 1 |
| electrons | (0, 0.5, 0.5) | 0.130 | 1 | 1 |
| electrons | (0.5, 0.5, 0) | 0.140 | 1 | 1 |
| electrons | (0.268, 0.361, 0.042) | 0.178 | 2 | 1 |
| electrons | (0, 0, 0) | 0.188 | 1 | 1 |

The highest valence band is 0.75 eV wide among the calculated points, and the lowest conduction band 0.27 eV.

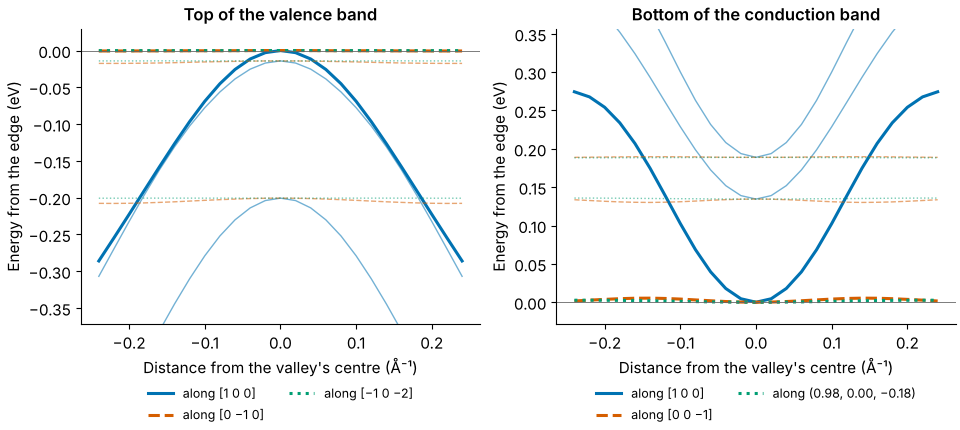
The interpolated bands of Ti2Si3Se9O (S4) near each edge, in r²SCAN, along the three principal axes of that side's conductivity. Thick lines are the band at the edge, and thin ones any of the next three that come into view. The two panels have their own scales.

The band at the holes' edge, in eV from that edge, through k = (0, 0, 0.5):

| Distance (Å⁻¹) | Along [1 0 0] | Along [0 −1 0] | Along [−1 0 −2] |
| --- | --- | --- | --- |
| −0.24 | −0.2860 | −0.0006 | −0.0001 |
| −0.22 | −0.2546 | −0.0006 | −0.0001 |
| −0.20 | −0.2227 | −0.0006 | −0.0001 |
| −0.18 | −0.1904 | −0.0005 | −0.0001 |
| −0.16 | −0.1582 | −0.0005 | −0.0001 |
| −0.14 | −0.1267 | −0.0004 | −0.0001 |
| −0.12 | −0.0966 | −0.0003 | −0.0001 |
| −0.10 | −0.0690 | −0.0003 | −0.0001 |
| −0.08 | −0.0451 | −0.0003 | −0.0001 |
| −0.06 | −0.0257 | −0.0002 | −0.0001 |
| −0.04 | −0.0115 | −0.0001 | 0.0000 |
| −0.02 | −0.0029 | 0.0000 | 0.0000 |
| 0.00 | 0.0000 | 0.0000 | 0.0000 |
| 0.02 | −0.0029 | 0.0000 | 0.0000 |
| 0.04 | −0.0115 | −0.0001 | 0.0000 |
| 0.06 | −0.0257 | −0.0002 | −0.0001 |
| 0.08 | −0.0451 | −0.0003 | −0.0001 |
| 0.10 | −0.0690 | −0.0003 | −0.0001 |
| 0.12 | −0.0966 | −0.0003 | −0.0001 |
| 0.14 | −0.1267 | −0.0004 | −0.0001 |
| 0.16 | −0.1582 | −0.0005 | −0.0001 |
| 0.18 | −0.1904 | −0.0005 | −0.0001 |
| 0.20 | −0.2227 | −0.0006 | −0.0001 |
| 0.22 | −0.2546 | −0.0006 | −0.0001 |
| 0.24 | −0.2860 | −0.0006 | −0.0001 |

Its rise is its mean move away from the gap at ±0.04 Å⁻¹, and a parabola has m/mₑ = 3.81 eV Å² × k² over that rise. These masses are the fitted series' at this one point, and the next section's average over all the warm carriers.

| Along | Rise (meV) | Mass (mₑ) |
| --- | --- | --- |
| [1 0 0] | 11.50 | 0.53 |
| [0 −1 0] | 0.10 | flat |
| [−1 0 −2] | 0.00 | flat |

The band at the electrons' edge, in eV from that edge, through k = (0, 0.5, 0):

| Distance (Å⁻¹) | Along [1 0 0] | Along [0 0 −1] | Along (0.98, 0.00, −0.18) |
| --- | --- | --- | --- |
| −0.24 | 0.2744 | 0.0016 | 0.0026 |
| −0.22 | 0.2677 | 0.0027 | 0.0026 |
| −0.20 | 0.2542 | 0.0037 | 0.0025 |
| −0.18 | 0.2339 | 0.0046 | 0.0024 |
| −0.16 | 0.2070 | 0.0052 | 0.0022 |
| −0.14 | 0.1747 | 0.0053 | 0.0019 |
| −0.12 | 0.1389 | 0.0049 | 0.0015 |
| −0.10 | 0.1025 | 0.0041 | 0.0011 |
| −0.08 | 0.0685 | 0.0030 | 0.0008 |
| −0.06 | 0.0396 | 0.0019 | 0.0004 |
| −0.04 | 0.0179 | 0.0009 | 0.0002 |
| −0.02 | 0.0045 | 0.0002 | 0.0000 |
| 0.00 | 0.0000 | 0.0000 | 0.0000 |
| 0.02 | 0.0045 | 0.0002 | 0.0000 |
| 0.04 | 0.0179 | 0.0009 | 0.0002 |
| 0.06 | 0.0396 | 0.0019 | 0.0004 |
| 0.08 | 0.0685 | 0.0030 | 0.0008 |
| 0.10 | 0.1025 | 0.0041 | 0.0011 |
| 0.12 | 0.1389 | 0.0049 | 0.0015 |
| 0.14 | 0.1747 | 0.0053 | 0.0019 |
| 0.16 | 0.2070 | 0.0052 | 0.0022 |
| 0.18 | 0.2339 | 0.0046 | 0.0024 |
| 0.20 | 0.2542 | 0.0037 | 0.0025 |
| 0.22 | 0.2677 | 0.0027 | 0.0026 |
| 0.24 | 0.2744 | 0.0016 | 0.0026 |

Its rises and masses are found in the same way.

| Along | Rise (meV) | Mass (mₑ) |
| --- | --- | --- |
| [1 0 0] | 17.90 | 0.34 |
| [0 0 −1] | 0.90 | 6.8 |
| (0.98, 0.00, −0.18) | 0.20 | flat |

### Effective masses

The mass that counts for conduction averages over every valley and band that the carriers occupy. With one time τ between collisions, σ = ne²τ/m, so the calculated σ/τ and n give the tensor 1/m without any knowledge of τ.

For holes at 300 K, BoltzTraP2 returned these densities and conductivities, with σ/τ in 10¹⁶ S/(m s):

| Fermi level into the band (eV) | Holes per cm³ | xx | xy | xz | yy | yz | zz |
| --- | --- | --- | --- | --- | --- | --- | --- |
| −0.250 | 1.10×10¹⁶ | 0.0000 | 0.0000 | 0.0000 | 0.0540 | 0.0000 | 0.0000 |
| −0.230 | 2.39×10¹⁶ | 0.0000 | 0.0000 | 0.0000 | 0.1169 | 0.0000 | 0.0000 |
| −0.210 | 5.18×10¹⁶ | 0.0001 | 0.0000 | 0.0000 | 0.2535 | 0.0000 | 0.0000 |
| −0.190 | 1.12×10¹⁷ | 0.0002 | 0.0000 | 0.0000 | 0.5493 | 0.0000 | 0.0000 |
| −0.170 | 2.43×10¹⁷ | 0.0003 | 0.0000 | 0.0000 | 1.1901 | 0.0000 | 0.0000 |
| −0.150 | 5.27×10¹⁷ | 0.0007 | 0.0000 | 0.0000 | 2.5772 | 0.0000 | 0.0001 |
| −0.130 | 1.14×10¹⁸ | 0.0016 | 0.0000 | −0.0001 | 5.5745 | 0.0000 | 0.0002 |
| −0.110 | 2.46×10¹⁸ | 0.0034 | −0.0001 | −0.0002 | 12.0279 | 0.0001 | 0.0004 |
| −0.090 | 5.28×10¹⁸ | 0.0073 | −0.0001 | −0.0004 | 25.8151 | 0.0001 | 0.0008 |
| −0.070 | 1.12×10¹⁹ | 0.0153 | −0.0003 | −0.0008 | 54.7943 | 0.0003 | 0.0016 |
| −0.050 | 2.33×10¹⁹ | 0.0313 | −0.0006 | −0.0018 | 113.7140 | 0.0006 | 0.0035 |
| −0.030 | 4.66×10¹⁹ | 0.0602 | −0.0012 | −0.0037 | 226.1140 | 0.0012 | 0.0071 |
| −0.010 | 8.69×10¹⁹ | 0.1043 | −0.0021 | −0.0074 | 418.2870 | 0.0023 | 0.0141 |

Between those rows, the 1.0×10¹⁷ holes per cm³ of a net doping of 10¹⁷ have this σ/τ, in the same unit:

```
    0.0001     0.0000     0.0000
    0.0000     0.4894     0.0000
    0.0000     0.0000     0.0000
```

Dividing by ne²/mₑ = 0.2818, also in that unit, gives 1/m in 1/mₑ:

```
    0.000     0.000     0.000
    0.000     1.737     0.000
    0.000     0.000     0.000
```

Its principal masses are 0.58 along [−1 0 0], over 30 along [0 −1 0] and over 30 along [−1 0 −2]. The conductivity mass of grains side by side is their harmonic mean, 1.73 mₑ. The Fermi level lies 0.193 eV from the edge, inside the gap, where one parabolic band of free electrons would hold 1.44×10¹⁶ per cm³. The density-of-states mass is therefore (1.00×10¹⁷/1.44×10¹⁶)^(2/3) = 3.64 mₑ.

With four different tenths of the k-points left out of the fit, though never the two at the edges, the conductivity mass is 1.727, 1.727, 1.728 and 1.726. Its largest change, 9.7×10⁻⁴ mₑ, is taken as the error from the sampling.

For electrons at 300 K, BoltzTraP2 returned these densities and conductivities, with σ/τ in 10¹⁶ S/(m s):

| Fermi level into the band (eV) | Electrons per cm³ | xx | xy | xz | yy | yz | zz |
| --- | --- | --- | --- | --- | --- | --- | --- |
| −0.225 | 1.32×10¹⁶ | 0.0000 | 0.0000 | 0.0000 | 0.1019 | 0.0000 | 0.0003 |
| −0.205 | 2.85×10¹⁶ | 0.0001 | 0.0000 | 0.0001 | 0.2208 | 0.0000 | 0.0006 |
| −0.185 | 6.18×10¹⁶ | 0.0001 | 0.0000 | 0.0002 | 0.4785 | 0.0000 | 0.0012 |
| −0.165 | 1.34×10¹⁷ | 0.0003 | 0.0000 | 0.0004 | 1.0365 | 0.0000 | 0.0026 |
| −0.145 | 2.90×10¹⁷ | 0.0007 | 0.0000 | 0.0009 | 2.2440 | 0.0000 | 0.0056 |
| −0.125 | 6.27×10¹⁷ | 0.0014 | 0.0000 | 0.0020 | 4.8512 | 0.0001 | 0.0120 |
| −0.105 | 1.35×10¹⁸ | 0.0031 | 0.0000 | 0.0044 | 10.4552 | 0.0002 | 0.0258 |
| −0.085 | 2.90×10¹⁸ | 0.0066 | 0.0001 | 0.0093 | 22.3851 | 0.0004 | 0.0547 |
| −0.065 | 6.13×10¹⁸ | 0.0135 | 0.0002 | 0.0191 | 47.2726 | 0.0007 | 0.1128 |
| −0.045 | 1.26×10¹⁹ | 0.0264 | 0.0004 | 0.0375 | 97.1080 | 0.0013 | 0.2210 |
| −0.025 | 2.48×10¹⁹ | 0.0469 | 0.0006 | 0.0670 | 189.4690 | 0.0019 | 0.3945 |
| −0.005 | 4.49×10¹⁹ | 0.0719 | 0.0006 | 0.1034 | 339.8860 | 0.0015 | 0.6086 |
| +0.015 | 7.34×10¹⁹ | 0.0921 | 0.0000 | 0.1336 | 544.8580 | −0.0013 | 0.7860 |

Between those rows, the 1.0×10¹⁷ electrons per cm³ of a net doping of 10¹⁷ have this σ/τ, in the same unit:

```
    0.0002     0.0000     0.0003
    0.0000     0.7737     0.0000
    0.0003     0.0000     0.0019
```

Dividing by ne²/mₑ = 0.2818, also in that unit, gives 1/m in 1/mₑ:

```
    0.001     0.000     0.001
    0.000     2.746     0.000
    0.001     0.000     0.007
```

Its principal masses are 0.36 along [−1 0 0], over 30 along [0 0 −1] and over 30 along (0.98, 0.00, −0.18). The conductivity mass of grains side by side is their harmonic mean, 1.09 mₑ. The Fermi level lies 0.173 eV from the edge, inside the gap, where one parabolic band of free electrons would hold 3.14×10¹⁶ per cm³. The density-of-states mass is therefore (1.00×10¹⁷/3.14×10¹⁶)^(2/3) = 2.16 mₑ.

With four different tenths of the k-points left out of the fit, though never the two at the edges, the conductivity mass is 1.090, 1.089, 1.089 and 1.090. Its largest change, 8.9×10⁻⁴ mₑ, is taken as the error from the sampling. BoltzTraP2's four fits and sums, for both carriers, took 13 s on 4 CPUs (Intel Xeon).

Hotter carriers reach further from the edge, where a band is no longer a parabola and other valleys begin:

| Carriers | T (K) | Lightest | Middle | Heaviest | Conductivity mass | Density-of-states mass |
| --- | --- | --- | --- | --- | --- | --- |
| holes | 300 | 0.576 | over 30 | over 30 | 1.73 | 3.64 |
| holes | 600 | 0.629 | over 30 | over 30 | 1.89 | 2.55 |
| holes | 900 | 0.684 | over 30 | over 30 | 2.05 | 2.08 |
| electrons | 300 | 0.364 | over 30 | over 30 | 1.09 | 2.16 |
| electrons | 600 | 0.492 | over 30 | over 30 | 1.47 | 1.78 |
| electrons | 900 | 0.751 | over 30 | over 30 | 2.25 | 1.90 |

### The undoped crystal

A band holds carriers as N = 2(m kT/2πħ²)^(3/2) levels at its edge would, with m the density-of-states mass above. Heat then excites nᵢ = √(N_c N_v) exp(−E_g/2kT) of each kind. The gap is 0.366 + 0.619 = 0.985 eV, with the correction from the dielectric-dependent hybrid of r²SCAN, and is kept at its value for atoms at rest. Hybrids differ in how much exact exchange they mix in, and so in the gap. In the calculation of this polymorph's optics, HSE06 widens it by 0.796 − 0.365 = 0.431 eV. That would multiply nᵢ at 300 K by exp((0.619 − 0.431) eV/2kT), which is about 38, and shows how uncertain nᵢ is.

| T (K) | N_c (per cm³) | N_v (per cm³) | E_g/2kT | nᵢ (per cm³) | Fermi level above the valence top (eV) |
| --- | --- | --- | --- | --- | --- |
| 300 | 7.99×10¹⁹ | 1.75×10²⁰ | 19.05 | 6.27×10¹¹ | 0.503 |
| 600 | 1.69×10²⁰ | 2.89×10²⁰ | 9.53 | 1.61×10¹⁶ | 0.507 |
| 900 | 3.40×10²⁰ | 3.92×10²⁰ | 6.35 | 6.37×10¹⁷ | 0.498 |

### Limits

A mass's error bar is its largest change when a tenth of the k-points is left out of the fit. That covers the sampling alone, and not the functional or the model. Along [0 −1 0] and [−1 0 −2] the holes' mass is over 3, so their motion that way would be by hopping, and band transport's values along it aren't to be believed. Along [0 0 −1] and (0.98, 0.00, −0.18) the electrons' mass is over 3, so their motion that way would be by hopping, and band transport's values along it aren't to be believed. Spin–orbit coupling is left out of S4, though heavy elements make up much of a band edge in the run that relaxed the cell, so that side's mass is uncertain. No Boltzmann mobility is given. The least direct gap is under 0.5 eV in the r²SCAN+rVV10 run that relaxed the cell, so the lightest mass is probably too small. Whether the crystal can be doped is a question for its defects.

## Thermoelectric transport in Ti2Si3Se9O (S4)

The bands are VASP's, in r²SCAN, with a Hubbard U where the polymorph has one.

The values are those of state S4, which stands for the polymorph. The bands, and any rates of scattering, are those of the calculation of the carriers.

### From the bands alone

The Seebeck coefficient S is the mean entropy that a carrier takes with it, over its charge. It depends on how the time between collisions changes with energy, and not on its size, so with few carriers, all of one kind, the bands nearly settle it. Rigid bands are filled to each doping. Two simple models show how much it hangs on the scattering: one time for all carriers, and a rate in proportion to the density of states, as sound waves give. σ/τ is the conductivity for each second of that one time. A mean S is tr(σS)/tr σ, in which each direction counts by its conductivity, so off-diagonal terms can put it outside the three entries shown. The second model's rate can turn the sign of S, which is that model's doing and no prediction. Where heat excites about as many carriers as the doping gives, electrons and holes cancel in S, which then hangs on the gap and on the ratio of their times.

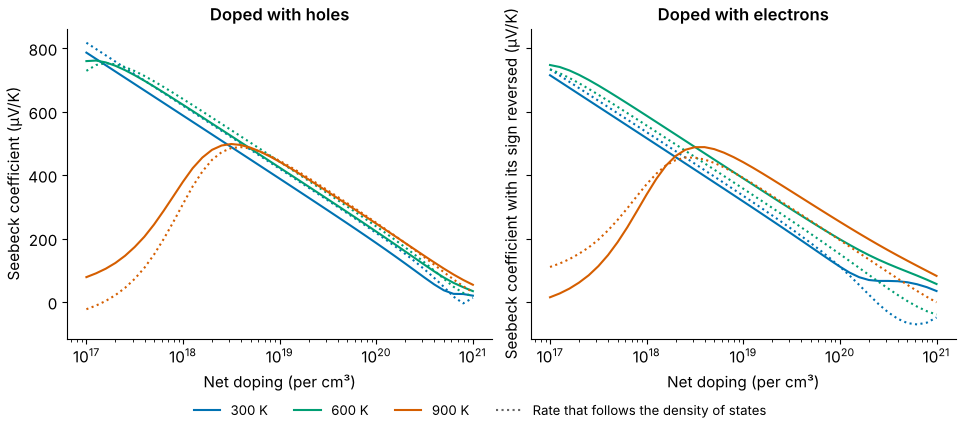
The Seebeck coefficient of Ti2Si3Se9O (S4) from its bands alone, for grains side by side. Solid lines give every carrier the same time between collisions, and dotted ones a rate of scattering in proportion to the density of states.

With holes, BoltzTraP2's sums give the following, with S in μV/K:

| T (K) | Net doping per cm³ | Fermi level into the band (eV) | S xx | S yy | S zz | Mean S | Mean S in the second model | σ/τ (S/(m s)) |
| --- | --- | --- | --- | --- | --- | --- | --- | --- |
| 300 | 10¹⁷ | −0.193 | +740 | +786 | +861 | +786 | +817 | 1.63×10¹⁵ |
| 300 | 3×10¹⁷ | −0.165 | +646 | +692 | +766 | +692 | +723 | 4.90×10¹⁵ |
| 300 | 10¹⁸ | −0.133 | +542 | +588 | +662 | +588 | +619 | 1.63×10¹⁶ |
| 300 | 3×10¹⁸ | −0.105 | +447 | +493 | +568 | +493 | +524 | 4.89×10¹⁶ |
| 300 | 10¹⁹ | −0.073 | +342 | +389 | +463 | +389 | +420 | 1.63×10¹⁷ |
| 300 | 3×10¹⁹ | −0.043 | +245 | +293 | +367 | +293 | +325 | 4.87×10¹⁷ |
| 300 | 10²⁰ | −0.005 | +133 | +186 | +259 | +186 | +218 | 1.60×10¹⁸ |
| 300 | 3×10²⁰ | +0.049 | +54 | +82 | +150 | +82 | +108 | 4.55×10¹⁸ |
| 300 | 10²¹ | +0.241 | +3 | +20 | +64 | +20 | +13 | 1.12×10¹⁹ |
| 600 | 10¹⁷ | −0.411 | +755 | +760 | +33 | +759 | +729 | 1.58×10¹⁵ |
| 600 | 3×10¹⁷ | −0.355 | +717 | +719 | +638 | +719 | +731 | 4.51×10¹⁵ |
| 600 | 10¹⁸ | −0.293 | +623 | +622 | +690 | +622 | +640 | 1.49×10¹⁶ |
| 600 | 3×10¹⁸ | −0.236 | +529 | +528 | +611 | +528 | +546 | 4.48×10¹⁶ |
| 600 | 10¹⁹ | −0.173 | +426 | +424 | +508 | +424 | +442 | 1.49×10¹⁷ |
| 600 | 3×10¹⁹ | −0.114 | +333 | +328 | +413 | +328 | +346 | 4.46×10¹⁷ |
| 600 | 10²⁰ | −0.043 | +236 | +222 | +306 | +222 | +238 | 1.46×10¹⁸ |
| 600 | 3×10²⁰ | +0.041 | +172 | +122 | +204 | +122 | +130 | 4.17×10¹⁸ |
| 600 | 10²¹ | +0.239 | +148 | +34 | +130 | +34 | +18 | 1.06×10¹⁹ |
| 900 | 10¹⁷ | −0.492 | +169 | +79 | −459 | +78 | −23 | 1.68×10¹⁶ |
| 900 | 3×10¹⁷ | −0.480 | +267 | +167 | −426 | +167 | +66 | 1.73×10¹⁶ |
| 900 | 10¹⁸ | −0.442 | +493 | +380 | −244 | +379 | +309 | 2.19×10¹⁶ |
| 900 | 3×10¹⁸ | −0.374 | +625 | +498 | +262 | +498 | +483 | 4.46×10¹⁶ |
| 900 | 10¹⁹ | −0.283 | +582 | +442 | +539 | +442 | +445 | 1.38×10¹⁷ |
| 900 | 3×10¹⁹ | −0.196 | +497 | +352 | +496 | +352 | +356 | 4.10×10¹⁷ |
| 900 | 10²⁰ | −0.093 | +406 | +247 | +399 | +247 | +250 | 1.34×10¹⁸ |
| 900 | 3×10²⁰ | +0.019 | +345 | +150 | +311 | +150 | +146 | 3.83×10¹⁸ |
| 900 | 10²¹ | +0.230 | +330 | +54 | +260 | +54 | +31 | 1.00×10¹⁹ |

With four different tenths of the k-points left out of the fit, the mean S at 300 K and 10¹⁹ holes per cm³ is +388.8, +388.8, +388.9 and +388.8.

With electrons, BoltzTraP2's sums give the following, with S in μV/K:

| T (K) | Net doping per cm³ | Fermi level into the band (eV) | S xx | S yy | S zz | Mean S | Mean S in the second model | σ/τ (S/(m s)) |
| --- | --- | --- | --- | --- | --- | --- | --- | --- |
| 300 | 10¹⁷ | −0.173 | −638 | −715 | −637 | −715 | −734 | 2.59×10¹⁵ |
| 300 | 3×10¹⁷ | −0.144 | −543 | −620 | −542 | −620 | −639 | 7.76×10¹⁵ |
| 300 | 10¹⁸ | −0.113 | −439 | −517 | −438 | −516 | −535 | 2.59×10¹⁶ |
| 300 | 3×10¹⁸ | −0.084 | −344 | −422 | −343 | −421 | −440 | 7.75×10¹⁶ |
| 300 | 10¹⁹ | −0.052 | −239 | −317 | −238 | −317 | −335 | 2.57×10¹⁷ |
| 300 | 3×10¹⁹ | −0.019 | −143 | −220 | −140 | −220 | −235 | 7.65×10¹⁷ |
| 300 | 10²⁰ | +0.031 | −60 | −111 | −35 | −111 | −111 | 2.42×10¹⁸ |
| 300 | 3×10²⁰ | +0.109 | −189 | −66 | −40 | −66 | +27 | 5.47×10¹⁸ |
| 300 | 10²¹ | +0.189 | −79 | −35 | +25 | −35 | +49 | 1.07×10¹⁹ |
| 600 | 10¹⁷ | −0.383 | −770 | −747 | −707 | −747 | −733 | 2.00×10¹⁵ |
| 600 | 3×10¹⁷ | −0.327 | −722 | −687 | −617 | −687 | −658 | 5.77×10¹⁵ |
| 600 | 10¹⁸ | −0.265 | −625 | −587 | −513 | −587 | −556 | 1.91×10¹⁶ |
| 600 | 3×10¹⁸ | −0.208 | −531 | −493 | −419 | −493 | −462 | 5.72×10¹⁶ |
| 600 | 10¹⁹ | −0.145 | −431 | −390 | −315 | −390 | −357 | 1.89×10¹⁷ |
| 600 | 3×10¹⁹ | −0.085 | −347 | −296 | −222 | −296 | −261 | 5.57×10¹⁷ |
| 600 | 10²⁰ | −0.013 | −280 | −198 | −126 | −198 | −151 | 1.72×10¹⁸ |
| 600 | 3×10²⁰ | +0.065 | −247 | −123 | −61 | −123 | −47 | 4.17×10¹⁸ |
| 600 | 10²¹ | +0.169 | −176 | −57 | −11 | −57 | +40 | 8.44×10¹⁸ |
| 900 | 10¹⁷ | −0.481 | +62 | −15 | −484 | −15 | −110 | 1.67×10¹⁶ |
| 900 | 3×10¹⁷ | −0.469 | −46 | −106 | −500 | −106 | −190 | 1.70×10¹⁶ |
| 900 | 10¹⁸ | −0.431 | −345 | −339 | −517 | −339 | −371 | 2.07×10¹⁶ |
| 900 | 3×10¹⁸ | −0.363 | −572 | −487 | −476 | −487 | −456 | 4.09×10¹⁶ |
| 900 | 10¹⁹ | −0.272 | −548 | −441 | −384 | −441 | −391 | 1.25×10¹⁷ |
| 900 | 3×10¹⁹ | −0.186 | −465 | −353 | −292 | −353 | −300 | 3.67×10¹⁷ |
| 900 | 10²⁰ | −0.088 | −371 | −253 | −193 | −253 | −195 | 1.15×10¹⁸ |
| 900 | 3×10²⁰ | +0.010 | −291 | −167 | −114 | −167 | −98 | 2.98×10¹⁸ |
| 900 | 10²¹ | +0.136 | −199 | −82 | −52 | −82 | +1 | 6.69×10¹⁸ |

With four different tenths of the k-points left out of the fit, the mean S at 300 K and 10¹⁹ electrons per cm³ is −316.5, −316.6, −316.4 and −316.2.

### Limits

The error bar on a Seebeck coefficient from the bands alone is its largest change when a tenth of the k-points is left out of the fit. That covers the sampling alone, and not the functional or the model. Along [0 −1 0] and [−1 0 −2] the holes' mass is over 3, so their motion that way would be by hopping, and band transport's values along it aren't to be believed. Along [0 0 −1] and (0.98, 0.00, −0.18) the electrons' mass is over 3, so their motion that way would be by hopping, and band transport's values along it aren't to be believed. Spin–orbit coupling is left out of S4, though heavy elements make up much of a band edge in the run that relaxed the cell, so that side's mass is uncertain. No power factor is given. The least direct gap is under 0.5 eV in the r²SCAN+rVV10 run that relaxed the cell, so the lightest mass is probably too small. The bands are taken as rigid, and as they are at 0 K. Whether the crystal can be doped so far, or survives these temperatures, isn't decided here.
